# Simulated properties of MnAsTe4F, polymorph S15

The nominal charges in MnAsTe4F are Mn +4, As +5, Te -2 and F -1. A structure search gave the polymorphs and their orderings their names. “The learned potential” is the interatomic potential of that search. Our DFT code, like VASP, is a plane-wave DFT code. r²SCAN+EpsX is a hybrid whose share of exact exchange is set by the crystal's calculated ε∞. These logs supplement a report on the compound, whose other calculations supply the inputs that aren't derived here.

S15, an ordered state, as relaxed in r²SCAN+rVV10 with no U, in fractional coordinates:
P1; a 4.144, b 7.974, c 11.705, α 88.0, β 81.6, γ 76.9
Mn 0.409 0.907 0.074
Mn 0.069 0.569 0.044
Te 0.233 0.986 0.321
Te 0.511 0.279 0.559
Te 0.161 0.632 0.804
Te 0.897 0.207 0.833
Te 0.580 0.914 0.821
Te 0.969 0.235 0.065
Te 0.011 0.517 0.311
Te 0.304 0.822 0.533
As 0.616 0.257 0.332
As 0.983 0.554 0.537
F 0.521 0.635 0.066
F 0.928 0.834 0.081
Mn has 6 Te/F at 2.10–3.13 Å; As has 4 or 5 Te at 2.64–3.13 Å; Te–Te contacts of 2.79–3.17 Å.
By those neighbours, the Mn polyhedra share corners and edges with one another and form sheets; the As polyhedra share corners and edges with one another and form chains. All the bonds between cations and anions together form isolated groups and sheets.

A calculation below may use another cell or other axes, or relax the structure again.

## Magnetism of MnAsTe4F, polymorph S15

These runs look for the magnetic ground state. They fix a Hubbard U, try several fillings of the open shells, and go on to compare spin orders where there are any to compare.

Starting structure, polymorph S15, as r²SCAN+rVV10 relaxed it
atoms  volume (Å³ an atom)
14     26.624

Our DFT code, linear response in r²SCAN+U, polymorph S15, in a first state, with U in = Mn 4.0 eV, cell repeated 2×1×1
Crystal: 28 atoms, lattice volume = 745.483 Å³
Mn (atom 2 and its equivalents): n₀ = 5.1855, χ₀ = -0.0533 eV⁻¹, χ = -0.0461 eV⁻¹, U = 2.929 eV
Mn (atom 3 and its equivalents): n₀ = 5.1910, χ₀ = -0.0544 eV⁻¹, χ = -0.0469 eV⁻¹, U = 2.924 eV

Our DFT code, linear response in r²SCAN+U, polymorph S15, in the lowest state of the search below, with U in = Mn 2.93 eV, cell repeated 2×1×1
Crystal: 28 atoms, lattice volume = 745.483 Å³
Mn (atom 2 and its equivalents): n₀ = 5.2059, χ₀ = -0.0635 eV⁻¹, χ = -0.0530 eV⁻¹, U = 3.125 eV
Mn (atom 3 and its equivalents): n₀ = 5.2121, χ₀ = -0.0647 eV⁻¹, χ = -0.0538 eV⁻¹, U = 3.119 eV

U by element, polymorph S15. The U used comes from the state before the last search, as the mean over that element's sites, and the last column is how far it moves when recalculated in that search's lowest state
element  U used (eV)  from             change (eV)
Mn       2.93         linear response  0.19

Occupation-matrix control in r²SCAN+U, polymorph S15, Mn with 3 electrons: 12 of 12 starts converged, and the lowest 10 end within 1 meV an ion of each other
above lowest (eV an ion)  gap (eV)  moments (μB)
0.0000                    0.53      Mn +4.18,+4.17

Our DFT code, U-ramping in r²SCAN+U, polymorph S15 (some columns)
ramp step   1: up U = 0.0000 eV  F+E_penalty+E_count = -75117.92551572 eV  (n_scf = 20, accepted)
ramp step   2: up U = 0.2500 eV  F+E_penalty+E_count = -75117.84463319 eV  (n_scf = 11, accepted)
ramp step   3: up U = 0.5000 eV  F+E_penalty+E_count = -75117.76590798 eV  (n_scf = 11, accepted)
ramp step   4: up U = 1.0000 eV  F+E_penalty+E_count = -75117.61458919 eV  (n_scf = 11, accepted)
ramp step   5: up U = 1.5000 eV  F+E_penalty+E_count = -75117.47094253 eV  (n_scf = 11, accepted)
ramp step   6: up U = 2.2500 eV  F+E_penalty+E_count = -75117.26870781 eV  (n_scf = 12, accepted)
ramp step   7: up U = 2.9300 eV  F+E_penalty+E_count = -75117.09793757 eV  (n_scf = 12, accepted)

The routes to the ground state at that U, polymorph S15. Each is named for its start, which the run is free to leave. The fillings tried have the nominal charge's count of electrons, or one within an electron of it. Where none of them beat the state that the search began with, an element's lowest filling is that state's
route                          E (eV)        gap (eV)  moments (μB)
lowest of all                  -75117.10107  0.551     Mn +4.18,-4.16
each element's lowest filling  -75117.09794  0.529     Mn +4.18,+4.17
Our code's search              -75117.10107  0.551     Mn +4.18,-4.16
U-ramping                      -75117.09794  0.529     Mn +4.18,+4.17

The state that goes on, after relaxation of the cell and atoms in r²SCAN+U+D4, polymorph S15
state      atoms  volume (Å³ an atom)  space group  E (eV)        gap (eV)  moments (μB)
filling 1  14     27.209               P1           -75119.12593  0.497     Mn +4.22,+4.21

The primitive cell to which the supercells and wavevectors below refer, and its spins, polymorph S15
a =   4.1540  -0.0084  -0.0043  (Å; length 4.154)
b =   1.8061   7.8490  -0.0340  (Å; length 8.054)
c =   1.7106  -0.0894  11.6765  (Å; length 11.801)
element  fractional position   moment (μB)
Mn       0.4087 0.9033 0.0759  +4.22
Mn       0.0693 0.5672 0.0370  +4.21

Collinear spin orders in r²SCAN+U, polymorph S15: the lowest 14 of 46, each against parallel spins in its own supercell (rows of the matrix on the primitive cell)
supercell    spins     above parallel (meV a primitive cell)  gap (eV)
101/010/002  uudd      -10.678                                0.62
101/011/002  uddu      -8.508                                 0.64
201/010/002  uuuudddd  -8.257                                 0.60
102/013/004  uududdud  -7.868                                 0.61
110/020/001  uddu      -7.849                                 0.63
102/011/003  uuduud    -7.597                                 0.59
200/010/001  uudd      -6.590                                 0.62
201/011/002  ududdudu  -6.562                                 0.63
101/011/002  uudd      -6.394                                 0.64
100/010/002  uudd      -6.110                                 0.61
102/013/004  uuuddddu  -6.037                                 0.62
201/011/002  uuduuddd  -5.441                                 0.63
201/010/002  uuduuddd  -5.437                                 0.61
120/030/001  ududdu    -5.071                                 0.61

The order that is called the lowest from here on, polymorph S15
uudd in 101/010/002
By total energy a primitive cell, a run in another supercell lies below it, because the two supercells' parallel starts differ by more than its lead over that run. That can come from their k-meshes, or from a parallel start trapped in a higher state, which would flatter its supercell's orders, so this order may not be the lowest.

Our DFT code, HSE06, polymorph S15, the lowest order, run in supercell 101/010/002
Crystal: 28 atoms, lattice volume = 761.851 Å³
Magnetization: 0.0000 μB (202.0000 up, 202.0000 down)
Absolute magnetization: 19.8678 μB (∫|ρ↑−ρ↓|, with the PAW one-centre terms)
E sigma→0 (E₀):  -150009.162939 eV

Our DFT code, HSE06, polymorph S15, a rival (uddu in 101/010/002), run in supercell 101/010/002
Crystal: 28 atoms, lattice volume = 761.851 Å³
Magnetization: 0.0000 μB (202.0000 up, 202.0000 down)
Absolute magnetization: 19.8189 μB (∫|ρ↑−ρ↓|, with the PAW one-centre terms)
E sigma→0 (E₀):  -150009.152764 eV

That rival above the lowest order, polymorph S15. It is the closest among the orders that fit one supercell with the lowest, kept their moments before the hybrid and differ from it in the fitted pairs' alignments. The hybrid's difference is rounded to a hundredth of a meV
functional  meV a primitive cell
r²SCAN+U    6.760
HSE06       5.090
other orders that lie below that rival in r²SCAN+U and weren't run in HSE06: 23, the nearest within 2.170 meV of the lowest

Classical Monte Carlo on the fitted couplings, without anisotropy, polymorph S15. The order parameter m is the root of the spins' share in their strongest wavevector, and the other columns are the largest cell's. χ is from the net moment's mean square with nothing subtracted, so in a cell with a net moment it grows with the cell
T (K)  m, 480 spins  m, 1536 spins  m, 4224 spins  C (k_B a spin)  χ (μB/T a spin)  net moment / saturation  wavevector
4.89   0.893         0.889          0.886          1.13            0.0707           0.004                    0.5 0 0.5
6.05   0.866         0.860          0.857          1.15            0.0742           0.005                    0.5 0 0.5
8.03   0.815         0.807          0.802          1.12            0.0763           0.005                    0.5 0 0.5
10     0.756         0.747          0.740          1.71            0.0758           0.006                    0.5 0 0.5
13.2   0.631         0.615          0.601          1.81            0.0882           0.008                    0.5 0 0.5
17.5   0.293         0.195          0.144          1.44            0.0992           0.009                    0.5 0 0.5
21.6   0.193         0.123          0.082          0.49            0.0959           0.010                    0.5 0.083 0.5
28.7   0.163         0.099          0.065          0.22            0.0783           0.011                    0.455 0 0.5
38.1   0.153         0.092          0.059          0.15            0.0719           0.012                    0.5 0.083 0.625

Peaks in that Monte Carlo, polymorph S15
spins  peak of m's variance (K)  maximum of smoothed C (K)  its height (k_B a spin)
480    16.49                     15.2                       1.83
1536   16.3                      16.3                       2.11
4224   16.25                     16.3                       2.17
peak of m's variance for 8 sets of couplings drawn from the fit's errors, each cooled through half as many temperatures, 480 spins (K): 15.12, 17.01, 15.99, 15.59, 16.42, 16.15, 14.07, 16.89
their standard deviation (K): 0.97
m at the lowest temperature (0.675 K), from the smallest cell to the largest: 0.986, 0.986, 0.985
the largest cell's strongest wavevector at the 48 temperatures below the peak: 0.5 0 0.5 at 48
its highest m there: 0.985

The lowest order after its own relaxation in r²SCAN+U+D4, polymorph S15. A supercell has its own k-mesh, so this energy doesn't compare with the primitive cell's
state         atoms  volume (Å³ an atom)  space group  E (eV)         gap (eV)  moments (μB)
lowest order  28     27.195               P1           -150238.25894  0.632     Mn +4.21,+4.20,-4.21,-4.20



Our DFT code, the lowest of the runs with spin–orbit coupling, polymorph S15. Fully relativistic potentials give this energy a zero of its own
Magnetization: |M| = 0.0000 μB,  M = (+0.0000, -0.0000, +0.0000) μB
E sigma→0 (E₀):  -150035.547227 eV
--- Hubbard shell moments (per corrected site; Tr N in electrons; μ in μ_B) ---
  shell 0 (Mn): Tr N=5.1938  μ_S=(+3.7321, -1.9037, +2.2549)  μ_L=(+0.0047, -0.0016, +0.0019)  μ=(+3.7368, -1.9053, +2.2568)
  shell 1 (Mn): Tr N=5.1926  μ_S=(+3.7287, -1.9019, +2.2527)  μ_L=(+0.0069, -0.0024, +0.0017)  μ=(+3.7356, -1.9043, +2.2544)
  shell 2 (Mn): Tr N=5.1938  μ_S=(-3.7321, +1.9037, -2.2549)  μ_L=(-0.0047, +0.0016, -0.0019)  μ=(-3.7368, +1.9053, -2.2568)
  shell 3 (Mn): Tr N=5.1926  μ_S=(-3.7287, +1.9019, -2.2527)  μ_L=(-0.0069, +0.0024, -0.0017)  μ=(-3.7356, +1.9043, -2.2544)

### Limits

An order is the lowest only among the collinear ones that were tried, and on the one state of the open shells that they started from. Any temperature is for classical spins with fitted couplings. For an open f shell that isn't half filled, those leave out the shell's large anisotropy, and the temperature is no prediction.

## Thermal expansion and heat capacity of polymorph S15

The phonons here are calculated in the learned interatomic potential that was used for the structure search.

A harmonic crystal doesn't expand. A real one does because its frequencies change with strain, so that straining it can lower the phonons' free energy at the cost of some elastic energy. Two routes are taken. The first expands to first order about the static structure, which gives every direction. The second finds the least of the free energy over several volumes, which also gives the bulk modulus against temperature, but it keeps the static shape of the cell at each volume. Neither includes the change of frequency that the phonons' own amplitudes bring.

### Polymorph S15

The structure (P1, 14 atoms) was taken from DFT and relaxed again in the learned potential, since phonons need a structure at rest in the forces that are used. Its volume went from 26.624 to 26.162 Å³ per atom, a change of −1.7%, and the furthest that an atom moved within the cell was 0.277 Å. The conventional cell is then a = 4.118, b = 7.905 and c = 11.617 Å, with α = 89.0°, β = 81.9° and γ = 78.1°.

The force constants come from moving each of the 14 atoms of the primitive cell by ±0.02 Å along three axes, in a supercell of 196 atoms whose shortest repeat is 18.1 Å. On a mesh of 18×10×6 wave vectors, which avoids Γ, the frequencies reach 12.47 THz and average 3.96 THz. The lowest is 0.09 THz, so none is imaginary.

The mesh's modes are spread as follows, per atom of the crystal. Each mode is divided among the elements by their shares of its kinetic energy.

| Frequency (THz) | All | F | Mn | As | Te |
| --- | --- | --- | --- | --- | --- |
| 0.00 to 0.42 | 0.0061 | 0.0002 | 0.0005 | 0.0007 | 0.0047 |
| 0.42 to 0.83 | 0.0586 | 0.0010 | 0.0034 | 0.0084 | 0.0459 |
| 0.83 to 1.25 | 0.1467 | 0.0017 | 0.0074 | 0.0235 | 0.1140 |
| 1.25 to 1.66 | 0.2566 | 0.0042 | 0.0193 | 0.0319 | 0.2012 |
| 1.66 to 2.08 | 0.3351 | 0.0054 | 0.0282 | 0.0397 | 0.2617 |
| 2.08 to 2.49 | 0.3169 | 0.0046 | 0.0222 | 0.0286 | 0.2615 |
| 2.49 to 2.91 | 0.2381 | 0.0041 | 0.0198 | 0.0160 | 0.1981 |
| 2.91 to 3.33 | 0.1041 | 0.0027 | 0.0108 | 0.0155 | 0.0750 |
| 3.33 to 3.74 | 0.1509 | 0.0101 | 0.0295 | 0.0237 | 0.0876 |
| 3.74 to 4.16 | 0.2222 | 0.0374 | 0.0699 | 0.0130 | 0.1018 |
| 4.16 to 4.57 | 0.2217 | 0.0388 | 0.0385 | 0.0392 | 0.1052 |
| 4.57 to 4.99 | 0.1455 | 0.0281 | 0.0162 | 0.0496 | 0.0516 |
| 4.99 to 5.40 | 0.2274 | 0.0186 | 0.0177 | 0.0377 | 0.1533 |
| 5.40 to 5.82 | 0.0526 | 0.0063 | 0.0113 | 0.0223 | 0.0127 |
| 5.82 to 6.24 | 0.0589 | 0.0052 | 0.0109 | 0.0296 | 0.0132 |
| 6.24 to 6.65 | 0.1205 | 0.0164 | 0.0328 | 0.0480 | 0.0232 |
| 6.65 to 7.07 | 0.0468 | 0.0101 | 0.0343 | 0.0008 | 0.0017 |
| 7.07 to 7.48 | 0.0056 | 0.0010 | 0.0042 | 0.0000 | 0.0003 |
| 7.90 to 8.31 | 0.0177 | 0.0116 | 0.0060 | 0.0000 | 0.0001 |
| 8.31 to 8.73 | 0.0299 | 0.0201 | 0.0094 | 0.0000 | 0.0003 |
| 8.73 to 9.15 | 0.0528 | 0.0369 | 0.0153 | 0.0001 | 0.0005 |
| 9.15 to 9.56 | 0.0201 | 0.0152 | 0.0048 | 0.0000 | 0.0001 |
| 9.56 to 9.98 | 0.0224 | 0.0180 | 0.0042 | 0.0000 | 0.0001 |
| 9.98 to 10.39 | 0.0030 | 0.0027 | 0.0004 | 0.0000 | 0.0000 |
| 10.39 to 10.81 | 0.0208 | 0.0180 | 0.0026 | 0.0000 | 0.0001 |
| 10.81 to 11.22 | 0.0079 | 0.0071 | 0.0008 | 0.0000 | 0.0000 |
| 11.22 to 11.64 | 0.0159 | 0.0142 | 0.0016 | 0.0000 | 0.0000 |
| 11.64 to 12.05 | 0.0238 | 0.0221 | 0.0016 | 0.0000 | 0.0001 |
| 12.05 to 12.47 | 0.0714 | 0.0665 | 0.0047 | 0.0000 | 0.0001 |

#### Heat capacity and entropy

With x = hν/kT, a mode adds k·x²eˣ/(eˣ − 1)² to the heat capacity, k[x/(eˣ − 1) − ln(1 − e⁻ˣ)] to the entropy, and hν/2 + kT ln(1 − e⁻ˣ) to the free energy. These are averaged over the mesh, and given per atom. The mean square frequency is 22.55 THz², which corresponds to a Debye temperature of (h/k)·√(5⟨ν²⟩/3) = 294 K.

| T (K) | Free energy (meV) | Energy (meV) | Entropy (k) | Cv (k) | Cv (J/(g K)) |
| --- | --- | --- | --- | --- | --- |
| 0 | 24.54 | 24.54 | 0.0000 | 0.0000 | 0.0000 |
| 30 | 24.23 | 25.23 | 0.3866 | 0.7548 | 0.0666 |
| 40 | 23.79 | 26.03 | 0.6511 | 1.0920 | 0.0964 |
| 50 | 23.11 | 27.10 | 0.9266 | 1.3800 | 0.1218 |
| 75 | 20.38 | 30.68 | 1.5932 | 1.9004 | 0.1678 |
| 100 | 16.29 | 35.14 | 2.1873 | 2.2205 | 0.1960 |
| 125 | 11.01 | 40.16 | 2.7064 | 2.4254 | 0.2141 |
| 150 | 4.68 | 45.55 | 3.1615 | 2.5625 | 0.2262 |
| 200 | −10.65 | 56.98 | 3.9237 | 2.7261 | 0.2407 |
| 250 | −28.93 | 68.93 | 4.5424 | 2.8145 | 0.2485 |
| 300 | −49.65 | 81.18 | 5.0606 | 2.8669 | 0.2531 |
| 350 | −72.43 | 93.61 | 5.5052 | 2.9001 | 0.2560 |
| 400 | −97.01 | 106.16 | 5.8940 | 2.9224 | 0.2580 |
| 450 | −123.16 | 118.78 | 6.2392 | 2.9381 | 0.2594 |
| 500 | −150.72 | 131.47 | 6.5494 | 2.9495 | 0.2604 |
| 600 | −209.55 | 156.96 | 7.0886 | 2.9646 | 0.2617 |
| 700 | −272.66 | 182.55 | 7.5463 | 2.9738 | 0.2625 |
| 800 | −339.44 | 208.20 | 7.9438 | 2.9798 | 0.2631 |
| 900 | −409.43 | 233.90 | 8.2950 | 2.9840 | 0.2634 |
| 1000 | −482.29 | 259.62 | 8.6096 | 2.9870 | 0.2637 |

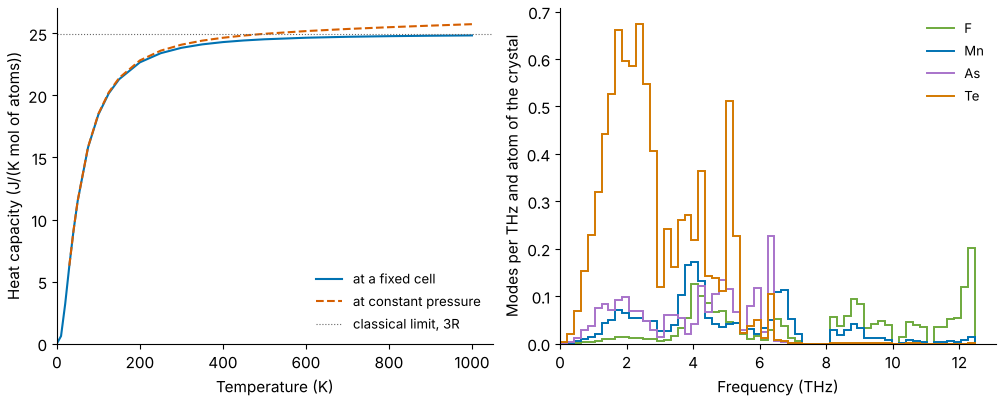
The lattice's heat capacity in S15 (left), and the density of the phonons from which it comes, divided among the elements by their shares of each mode's kinetic energy (right).

#### Stiffness

The cell was strained by ±0.6% in each of the six Voigt directions, with shears as engineering strains, and its atoms were relaxed each time. x, y and z are the Cartesian axes in which the conventional cell's unit vectors are a = (1.000, −0.011, −0.003), b = (0.217, 0.976, −0.005), c = (0.144, −0.009, 0.990). Stresses are in GPa, and positive in tension.

| Strain | xx | yy | zz | yz | xz | xy | Energy (meV/atom) | Largest shift (Å) |
| --- | --- | --- | --- | --- | --- | --- | --- | --- |
| +xx | 0.347 | 0.135 | 0.098 | 0.015 | 0.014 | 0.025 | 0.173 | 0.022 |
| −xx | −0.373 | −0.139 | −0.094 | −0.016 | −0.015 | −0.027 | 0.181 | 0.019 |
| +yy | 0.136 | 0.325 | 0.097 | 0.018 | 0.001 | 0.061 | 0.161 | 0.020 |
| −yy | −0.141 | −0.342 | −0.096 | −0.018 | −0.003 | −0.069 | 0.166 | 0.020 |
| +zz | 0.092 | 0.093 | 0.361 | 0.003 | −0.001 | 0.001 | 0.181 | 0.025 |
| −zz | −0.100 | −0.098 | −0.400 | −0.002 | −0.002 | −0.002 | 0.192 | 0.024 |
| +yz | 0.016 | 0.019 | 0.002 | 0.066 | −0.008 | −0.004 | 0.033 | 0.011 |
| −yz | −0.015 | −0.018 | −0.004 | −0.066 | 0.007 | 0.003 | 0.032 | 0.011 |
| +xz | 0.015 | 0.003 | −0.001 | −0.007 | 0.043 | 0.018 | 0.021 | 0.015 |
| −xz | −0.014 | −0.003 | −0.001 | 0.007 | −0.045 | −0.018 | 0.023 | 0.014 |
| +xy | 0.027 | 0.062 | 0.001 | −0.003 | 0.017 | 0.091 | 0.045 | 0.018 |
| −xy | −0.024 | −0.067 | −0.001 | 0.003 | −0.020 | −0.093 | 0.046 | 0.017 |

Each column of the stiffness is the difference between two such stresses over 0.012. So C₁₁ = (0.347 − (−0.373))/0.012 = 60.0 GPa. Making the matrix symmetric and giving it the relaxed structure's symmetry changes no entry by more than 0.1 GPa.

| C (GPa) | xx | yy | zz | yz | xz | xy |
| --- | --- | --- | --- | --- | --- | --- |
| xx | 60.0 | 23.0 | 16.0 | 2.6 | 2.4 | 4.3 |
| yy | 23.0 | 55.6 | 16.0 | 3.0 | 0.4 | 10.8 |
| zz | 16.0 | 16.0 | 63.4 | 0.5 | 0.0 | 0.2 |
| yz | 2.6 | 3.0 | 0.5 | 11.0 | −1.2 | −0.5 |
| xz | 2.4 | 0.4 | 0.0 | −1.2 | 7.3 | 3.0 |
| xy | 4.3 | 10.8 | 0.2 | −0.5 | 3.0 | 15.4 |

Its least eigenvalue is 5.8 GPa, so it resists every strain. Its inverse is the compliance S, and one over the sum of S's upper left nine entries is the static bulk modulus under even pressure, 29.6 GPa.

#### Grüneisen parameters

The force constants were calculated again in each of the twelve strained cells. A mode with eigenvector e and angular frequency ω then has γᵢ = −⟨e|∂D/∂εᵢ|e⟩/(2ω²) = −∂ln ω/∂εᵢ, where D is the dynamical matrix, and its volume parameter is the mean of γ along x, y and z. The optical modes at Γ are these. Modes within 0.005 THz share their mean. No separate long-range electric term is added to the phonons, so the splitting of longitudinal from transverse optical modes is missing at Γ and rough near it.

| Mode | THz | Mostly | γ xx | γ yy | γ zz | γ volume |
| --- | --- | --- | --- | --- | --- | --- |
| 4 | 0.62 | Te 76% | 0.61 | 0.75 | 4.89 | 2.08 |
| 5 | 0.77 | Te 83% | −1.04 | −0.46 | 4.05 | 0.85 |
| 6 | 1.05 | Te 67% | −0.87 | −0.87 | −0.83 | −0.86 |
| 7 | 1.27 | Te 65% | −1.08 | 0.59 | −0.09 | −0.19 |
| 8 | 1.37 | Te 62% | 0.29 | 0.55 | −0.69 | 0.05 |
| 9 | 1.64 | Te 84% | −1.02 | −0.86 | 3.60 | 0.58 |
| 10 | 1.74 | Te 70% | 0.35 | 0.30 | 1.58 | 0.74 |
| 11 | 1.80 | Te 87% | −0.38 | 0.89 | 1.25 | 0.59 |
| 12 | 1.88 | Te 72% | 0.57 | 0.63 | 1.04 | 0.75 |
| 13 | 2.01 | Te 63% | −0.19 | 1.52 | 0.41 | 0.58 |
| 14 | 2.16 | Te 67% | 0.45 | 0.86 | 4.76 | 2.02 |
| 15 | 2.24 | Te 74% | 1.95 | 1.13 | 1.02 | 1.37 |
| 16 | 2.34 | Te 69% | 1.22 | 1.42 | 1.23 | 1.29 |
| 17 | 2.42 | Te 86% | 1.80 | 1.55 | 0.85 | 1.40 |
| 18 | 2.58 | Te 94% | 1.28 | 0.10 | 0.38 | 0.58 |
| 19 | 2.74 | Te 97% | 1.49 | 0.92 | 0.31 | 0.91 |
| 20 | 2.83 | Te 81% | 0.71 | 0.23 | 3.39 | 1.44 |
| 21 | 3.23 | Te 74% | 0.07 | 0.50 | 1.80 | 0.79 |
| 22 | 3.45 | Te 73% | −1.63 | 0.99 | 1.77 | 0.38 |
| 23 | 3.52 | Te 84% | −0.56 | 1.21 | 0.23 | 0.29 |
| 24 | 3.70 | Mn 58% | 1.19 | −0.07 | 0.36 | 0.49 |
| 25 | 3.91 | Te 40% | 0.19 | −0.07 | 0.79 | 0.30 |
| 26 | 4.00 | F 65% | −2.41 | −0.94 | 0.69 | −0.89 |
| 27 | 4.07 | Te 54% | 0.51 | 0.15 | 3.03 | 1.23 |
| 28 | 4.25 | Te 39% | −1.10 | 0.18 | 1.49 | 0.19 |
| 29 | 4.55 | Te 91% | −0.39 | 0.51 | −0.13 | 0.00 |
| 30 | 4.80 | Te 39% | −0.25 | −0.09 | 0.06 | −0.09 |
| 31 | 5.05 | Te 79% | −0.70 | −0.48 | 0.56 | −0.21 |
| 32 | 5.11 | Te 60% | −0.42 | 0.08 | 0.49 | 0.05 |
| 33 | 5.19 | Te 62% | −0.03 | 0.25 | 0.45 | 0.22 |
| 34 | 5.23 | Mn 47% | 0.68 | 2.13 | 0.04 | 0.95 |
| 35 | 5.42 | Te 36% | −0.09 | 0.40 | 0.40 | 0.24 |
| 36 | 6.08 | As 53% | 0.33 | 0.25 | −0.33 | 0.08 |
| 37 | 6.30 | As 67% | −0.01 | 0.12 | 0.27 | 0.13 |
| 38 | 6.87 | Mn 75% | 1.25 | 0.75 | −0.15 | 0.62 |
| 39 | 9.15 | F 73% | 6.29 | 0.41 | 0.59 | 2.43 |
| 40 | 9.47 | F 84% | −1.41 | 2.03 | 0.23 | 0.29 |
| 41 | 10.33 | F 89% | −0.50 | 2.70 | 0.49 | 0.90 |
| 42 | 12.12 | F 93% | 4.23 | 0.72 | 0.29 | 1.75 |

Over the whole mesh, with the branches numbered by frequency at each wave vector:

| Branch | Range (THz) | Mean γ | Its standard deviation | Heat capacity at 300 K (k) | Mostly |
| --- | --- | --- | --- | --- | --- |
| 1 | 0.09 to 1.32 | 1.41 | 1.25 | 0.996 | Te 76% |
| 2 | 0.22 to 1.43 | 1.46 | 0.70 | 0.998 | Te 78% |
| 3 | 0.32 to 1.55 | 1.31 | 0.56 | 0.997 | Te 84% |
| 4 | 0.65 to 1.67 | 1.75 | 0.51 | 0.996 | Te 80% |
| 5 | 0.78 to 1.76 | 1.38 | 0.50 | 0.996 | Te 81% |
| 6 | 1.06 to 1.85 | 1.03 | 0.50 | 0.995 | Te 79% |
| 7 | 1.24 to 1.92 | 0.94 | 0.39 | 0.994 | Te 77% |
| 8 | 1.36 to 1.97 | 1.02 | 0.39 | 0.994 | Te 79% |
| 9 | 1.51 to 2.04 | 1.16 | 0.41 | 0.993 | Te 77% |
| 10 | 1.61 to 2.08 | 1.15 | 0.38 | 0.992 | Te 76% |
| 11 | 1.78 to 2.15 | 1.23 | 0.42 | 0.992 | Te 78% |
| 12 | 1.86 to 2.24 | 1.35 | 0.42 | 0.991 | Te 76% |
| 13 | 1.94 to 2.30 | 1.28 | 0.25 | 0.990 | Te 82% |
| 14 | 2.07 to 2.42 | 1.31 | 0.23 | 0.989 | Te 83% |
| 15 | 2.21 to 2.48 | 1.19 | 0.22 | 0.988 | Te 83% |
| 16 | 2.32 to 2.59 | 1.18 | 0.19 | 0.987 | Te 84% |
| 17 | 2.41 to 2.69 | 1.15 | 0.17 | 0.986 | Te 84% |
| 18 | 2.56 to 2.82 | 1.02 | 0.18 | 0.985 | Te 81% |
| 19 | 2.70 to 2.95 | 1.00 | 0.12 | 0.983 | Te 83% |
| 20 | 2.80 to 3.26 | 0.64 | 0.31 | 0.980 | Te 73% |
| 21 | 3.18 to 3.60 | 0.71 | 0.14 | 0.976 | Te 62% |
| 22 | 3.39 to 3.76 | 0.58 | 0.17 | 0.973 | Te 54% |
| 23 | 3.45 to 3.92 | 0.56 | 0.17 | 0.971 | Te 63% |
| 24 | 3.67 to 4.00 | 0.75 | 0.35 | 0.969 | Te 55% |
| 25 | 3.90 to 4.14 | 0.65 | 0.42 | 0.967 | Te 38% |
| 26 | 3.96 to 4.25 | 0.18 | 0.27 | 0.964 | Te 44% |
| 27 | 4.06 to 4.37 | 0.20 | 0.23 | 0.963 | Te 51% |
| 28 | 4.24 to 4.49 | 0.24 | 0.24 | 0.961 | Te 45% |
| 29 | 4.37 to 4.69 | 0.11 | 0.23 | 0.957 | Te 48% |
| 30 | 4.54 to 5.02 | 0.17 | 0.23 | 0.954 | As 34% |
| 31 | 4.74 to 5.08 | 0.03 | 0.21 | 0.950 | Te 37% |
| 32 | 4.93 to 5.17 | −0.09 | 0.16 | 0.947 | Te 71% |
| 33 | 5.06 to 5.24 | 0.11 | 0.27 | 0.945 | Te 73% |
| 34 | 5.18 to 5.47 | 0.28 | 0.27 | 0.943 | Te 58% |
| 35 | 5.34 to 5.96 | 0.17 | 0.34 | 0.933 | As 46% |
| 36 | 5.81 to 6.27 | 0.15 | 0.30 | 0.924 | As 55% |
| 37 | 6.25 to 6.90 | 0.85 | 0.86 | 0.916 | As 37% |
| 38 | 6.33 to 7.09 | 1.18 | 0.37 | 0.909 | Mn 71% |
| 39 | 8.13 to 9.16 | 0.85 | 0.71 | 0.855 | F 68% |
| 40 | 8.68 to 9.94 | 0.90 | 0.21 | 0.835 | F 74% |
| 41 | 10.34 to 11.97 | 1.18 | 0.15 | 0.770 | F 90% |
| 42 | 12.12 to 12.47 | 1.47 | 0.14 | 0.732 | F 93% |

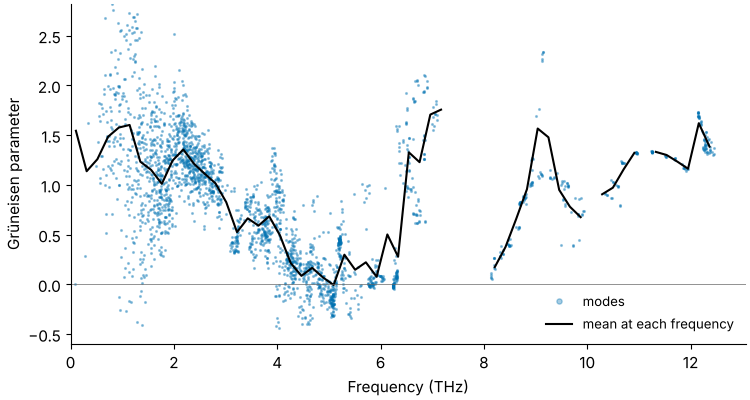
The volume Grüneisen parameters of 2,500 modes of S15 picked at random from the mesh, of which 10 lie outside the plot. A positive one softens as the crystal swells. Modes with a negative one hold 8.9% of the heat capacity at 300 K.

#### Expansion to first order

Warming at a fixed cell builds up a thermal pressure, positive in compression, whose slope with temperature is Σ c·γᵢ/V over the modes, where c is a mode's heat capacity. Letting the cell yield turns that into α = S·Σ c·γ/V. At 300 K, Cv = 2.8669 k per atom and V = 26.162 Å³ per atom, so Cv/V = 1.5129 MPa/K.

| Direction | γ, weighted by heat capacity | Thermal pressure's slope (MPa/K) | α (10⁻⁶/K) |
| --- | --- | --- | --- |
| xx | 0.876 | 1.325 | 13.68 |
| yy | 0.731 | 1.105 | 7.14 |
| zz | 0.913 | 1.381 | 16.42 |
| yz | 0.112 | 0.169 | 10.47 |
| xz | 0.056 | 0.085 | 4.80 |
| xy | 0.191 | 0.289 | 9.16 |

The first three add up to a volume coefficient of 37.2×10⁻⁶/K, and the shears are engineering strains. The tensor's principal values are 3.6, 12.4, 21.2×10⁻⁶/K. Zero-point motion alone swells the static cell by 0.34% in volume. The heat capacity at constant pressure adds T·V·α·C·α, which is 0.0304 k per atom at 300 K.

| T (K) | γ = αBV/Cv | α along a (10⁻⁶/K) | along b | along c | α volume | Volume over the static one (%) | Cp (J/(K mol of atoms)) |
| --- | --- | --- | --- | --- | --- | --- | --- |
| 30 | 1.063 | 6.49 | 2.76 | 5.97 | 14.28 | 0.360 | 6.279 |
| 40 | 0.974 | 8.36 | 3.56 | 8.27 | 18.94 | 0.377 | 9.087 |
| 50 | 0.903 | 9.31 | 4.24 | 10.19 | 22.18 | 0.397 | 11.489 |
| 75 | 0.801 | 10.29 | 5.58 | 13.33 | 27.11 | 0.460 | 15.836 |
| 100 | 0.760 | 10.90 | 6.60 | 14.91 | 30.06 | 0.531 | 18.520 |
| 125 | 0.743 | 11.47 | 7.36 | 15.74 | 32.09 | 0.609 | 20.247 |
| 150 | 0.736 | 11.97 | 7.93 | 16.20 | 33.57 | 0.691 | 21.412 |
| 200 | 0.731 | 12.73 | 8.66 | 16.65 | 35.47 | 0.864 | 22.821 |
| 250 | 0.730 | 13.24 | 9.08 | 16.84 | 36.57 | 1.045 | 23.606 |
| 300 | 0.730 | 13.56 | 9.33 | 16.94 | 37.24 | 1.229 | 24.090 |
| 350 | 0.730 | 13.78 | 9.50 | 17.00 | 37.68 | 1.417 | 24.414 |
| 400 | 0.730 | 13.94 | 9.61 | 17.03 | 37.98 | 1.606 | 24.647 |
| 450 | 0.730 | 14.05 | 9.69 | 17.06 | 38.19 | 1.796 | 24.825 |
| 500 | 0.730 | 14.13 | 9.74 | 17.07 | 38.35 | 1.988 | 24.966 |
| 600 | 0.730 | 14.24 | 9.82 | 17.09 | 38.55 | 2.372 | 25.185 |
| 700 | 0.730 | 14.31 | 9.86 | 17.11 | 38.68 | 2.758 | 25.355 |
| 800 | 0.731 | 14.35 | 9.89 | 17.11 | 38.76 | 3.146 | 25.497 |
| 900 | 0.731 | 14.39 | 9.91 | 17.12 | 38.82 | 3.534 | 25.624 |
| 1000 | 0.731 | 14.41 | 9.93 | 17.12 | 38.86 | 3.922 | 25.741 |

Under 30 K the mesh is too coarse for the few modes that count.

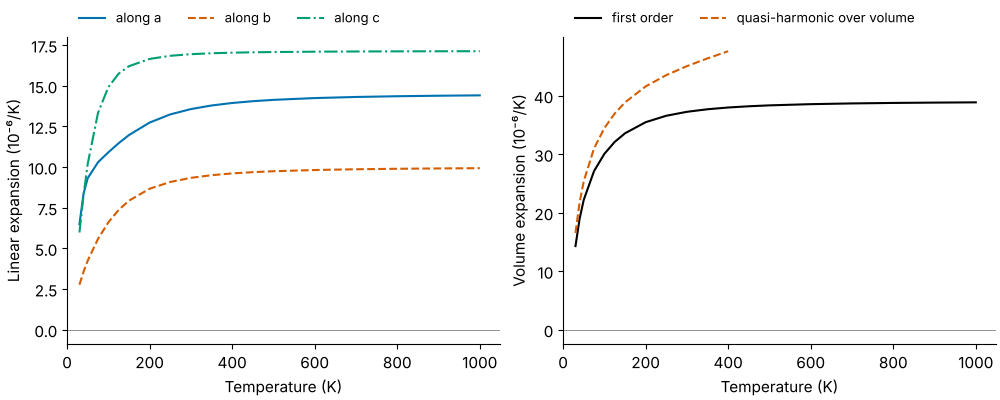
The coefficients of thermal expansion of S15, along the conventional cell's axes to first order (left) and of its volume (right). The quasi-harmonic curve ends where its least free energy leaves the volumes in the fit, or at 1,000 K.

#### The quasi-harmonic approximation over volume

At each of these volumes the cell's shape and the atoms were relaxed in the static potential, and the phonons were calculated again. Energies are in meV per atom, the static one being measured from the static minimum.

| Change (%) | Volume (Å³/atom) | Static energy | Static pressure (GPa) | Lowest mode (THz) | Mean (THz) | Phonons' free energy at 0 K | 300 K | 600 K | 900 K | In the fit |
| --- | --- | --- | --- | --- | --- | --- | --- | --- | --- | --- |
| −3.5 | 25.246 | 3.20 | 1.162 | 0.11 | 4.057 | 25.17 | −47.45 | −205.32 | −403.14 | yes |
| −2.0 | 25.639 | 1.01 | 0.633 | 0.10 | 4.013 | 24.89 | −48.38 | −207.11 | −405.79 | yes |
| −1.0 | 25.900 | 0.25 | 0.306 | 0.08 | 3.984 | 24.71 | −49.01 | −208.32 | −407.61 | yes |
| 0.0 | 26.162 | 0.00 | 0.000 | 0.09 | 3.956 | 24.54 | −49.65 | −209.55 | −409.43 | yes |
| 1.0 | 26.423 | 0.24 | −0.288 | 0.07 | 3.926 | 24.35 | −50.35 | −210.91 | −411.45 | yes |
| 2.0 | 26.685 | 0.93 | −0.556 | 0.05 | 3.900 | 24.20 | −50.94 | −212.04 | −413.15 | yes |
| 3.5 | 27.078 | 2.75 | −0.923 | 0.04i | 3.862 | 23.96 | −51.87 | −213.85 | −415.84 | no |
| 5.0 | 27.470 | 5.41 | −1.246 | 0.02i | 3.824 | 23.72 | −52.85 | −215.76 | −418.69 | no |
| 7.0 | 27.993 | 10.09 | −1.605 | 0.07i | 3.785 | 23.48 | −53.93 | −217.87 | −421.83 | no |
| 9.5 | 28.647 | 17.44 | −1.985 | 0.09i | 3.738 | 23.19 | −55.19 | −220.31 | −425.47 | no |

Modes that are imaginary or under 0.1 THz are left out of the sums, and take their entropy with them. So the fit uses the longest run of volumes round the static one in which a real lowest mode keeps a third of its frequency, the share that is left out changes by under 0.05%, the cell relaxed, and the results lie on smooth curves.

The static energy is fitted by a third-order Birch–Murnaghan curve, which gives the calculated pressures within 0.01 GPa, and the phonons' free energy by a parabola, which misses it at 300 K by at most 0.042 meV per atom. Their sum F is least at the equilibrium volume. There B = V·∂²F/∂V², α = (∂s/∂V)/B with s the entropy, and Cp = Cv + T·V·B·α².

| T (K) | Volume (Å³/atom) | B (GPa) | α volume (10⁻⁶/K) | The same to first order | Cp (J/(K mol of atoms)) |
| --- | --- | --- | --- | --- | --- |
| 0 | 26.2566 | 29.2 | 0.0 | 0.0 | 0.000 |
| 50 | 26.2728 | 29.1 | 25.4 | 22.2 | 11.519 |
| 75 | 26.2915 | 28.9 | 31.0 | 27.1 | 15.861 |
| 100 | 26.3131 | 28.7 | 34.5 | 30.1 | 18.544 |
| 125 | 26.3365 | 28.5 | 36.9 | 32.1 | 20.271 |
| 150 | 26.3617 | 28.3 | 38.8 | 33.6 | 21.435 |
| 200 | 26.4149 | 27.9 | 41.6 | 35.5 | 22.845 |
| 250 | 26.4710 | 27.5 | 43.5 | 36.6 | 23.632 |
| 300 | 26.5300 | 27.1 | 45.1 | 37.2 | 24.120 |
| 350 | 26.5905 | 26.6 | 46.4 | 37.7 | 24.452 |
| 400 | 26.6531 | 26.2 | 47.6 | 38.0 | 24.696 |

By 450 K the least free energy has left the volumes in the fit, and no value is given.

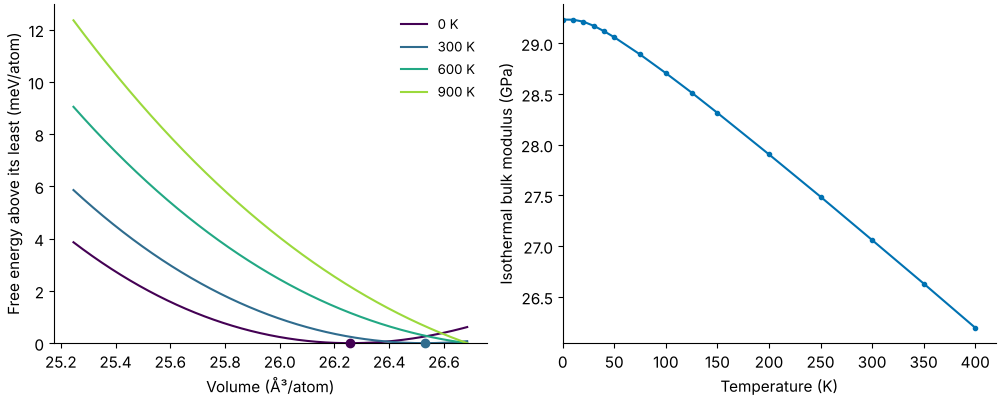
The fitted quasi-harmonic free energy of S15 against volume, each curve measured from its own lowest value, with a dot on each minimum that lies inside the range (left). The bulk modulus is the curvature at the minimum (right).

#### Error bars

The first-order calculation was repeated with a supercell of 98 atoms, a mesh of 14×8×4 and strains of ±1.0%. Its lowest mode is 0.35i THz. At 300 K the two runs give the following.

| Run | α along a (10⁻⁶/K) | along b | along c | α volume | γ = αBV/Cv | Static B (GPa) | Cp (J/(K mol of atoms)) | Entropy (J/(K mol of atoms)) |
| --- | --- | --- | --- | --- | --- | --- | --- | --- |
| Main | 13.56 | 9.33 | 16.94 | 37.24 | 0.73 | 29.64 | 24.09 | 42.08 |
| Repeated | 12.53 | 9.57 | 22.53 | 37.90 | 0.75 | 29.71 | 24.20 | 42.12 |

The fit over volume was repeated without an outer volume.

| Fit | B (GPa) | α volume (10⁻⁶/K) |
| --- | --- | --- |
| All volumes | 27.06 | 45.05 |
| Without the smallest | 27.51 | 43.59 |

| Value | Source | Arithmetic | Change |
| --- | --- | --- | --- |
| Volume expansion, first order (10⁻⁶/K) | supercell, mesh and strain | 37.90 − 37.24 | 0.66 |
| Volume expansion, first order (10⁻⁶/K) | the two theories | 45.05 − 37.24 | 7.81 |
| Volume expansion, quasi-harmonic over volume (10⁻⁶/K) | the two theories | 37.24 − 45.05 | −7.81 |
| Volume expansion, quasi-harmonic over volume (10⁻⁶/K) | the fit's range | 43.59 − 45.05 | −1.46 |
| Grüneisen parameter, αBV/Cv | supercell, mesh and strain | 0.75 − 0.73 | 0.02 |
| Grüneisen parameter, αBV/Cv | the two theories | 7.81 × 0.0196, which is BV/Cv in 10⁶ K | 0.15 |
| Cp (J/(K mol of atoms)) | supercell, mesh and strain | 24.20 − 24.09 | 0.11 |
| Cp (J/(K mol of atoms)) | the expansion's bar | 2 × 7.84/37.24 × 0.25, which is Cp − Cv | 0.11 |
| Vibrational entropy (J/(K mol of atoms)) | supercell, mesh and strain | 42.12 − 42.08 | 0.04 |
| Static bulk modulus (GPa) | supercell, mesh and strain | 29.71 − 29.64 | 0.07 |
| Bulk modulus, quasi-harmonic over volume (GPa) | the fit's range | 27.51 − 27.06 | 0.45 |

A value's bar is the root of the sum of the squares of its changes, and at least one in the last place that is printed.

### The polymorph's values

| At 300 K | Value | Error bar | The bar covers |
| --- | --- | --- | --- |
| Volume expansion, first order (10⁻⁶/K) | 37.2 | ±7.8 | supercell, mesh and strain; the two theories |
| Volume expansion, quasi-harmonic over volume (10⁻⁶/K) | 45.1 | ±7.9 | the two theories; the fit's range |
| Grüneisen parameter, αBV/Cv | 0.73 | ±0.15 | supercell, mesh and strain; the two theories |
| Cp (J/(K mol of atoms)) | 24.09 | ±0.16 | supercell, mesh and strain; the expansion's bar |
| Vibrational entropy (J/(K mol of atoms)) | 42.08 | ±0.04 | supercell, mesh and strain |
| Static bulk modulus (GPa) | 29.6 | ±0.1 | supercell, mesh and strain |
| Bulk modulus, quasi-harmonic over volume (GPa) | 27.1 | ±0.5 | the fit's range |
| Cp (J/(g K)) | 0.256 | ±0.002 | supercell, mesh and strain; the expansion's bar |
| Debye temperature of the hot limit, from the mean square frequency (K) | 294 | not calculated | nothing |

The linear expansion of S15 at 300 K, to first order and in 10⁻⁶/K, is:

| Run | Along a | Along b | Along c | Least principal value | Middle | Greatest |
| --- | --- | --- | --- | --- | --- | --- |
| Main | 13.6 | 9.3 | 16.9 | 3.6 | 12.4 | 21.2 |
| Repeated with other settings | 12.5 | 9.6 | 22.5 | −13.5 | 23.9 | 27.6 |

As a test, six supercells were drawn from the harmonic phonons' own distribution of displacements, with zero-point motion. This is the rms force that the harmonic constants miss in them, as a share of the whole, at the first of 100, 300 and 600 K where it passes 40%. A large share need not shift an element's mean frequency much.

| T (K) | All atoms of S15 | F | Mn | As | Te |
| --- | --- | --- | --- | --- | --- |
| 600 | 44% | 48% | 49% | 45% | 41% |

No bar covers anharmonicity beyond the quasi-harmonic level or the functional's error. The two runs' linear values differ by over half of their range, so the anisotropy isn't resolved. The potential has no spins, so magnetic order, its heat capacity and its coupling to the lattice are left out. In S15 44% of the rms force at 600 K isn't harmonic, so its values at that temperature and above are rough. No separate long-range electric term is added to the phonons, so the splitting of longitudinal from transverse optical modes is missing at Γ and rough near it. Values above room temperature assume that the phase survives.

The route over volume fits a parabola to the phonons' free energy and entropy. On the same volumes, other polynomials give:

| T (K) | Fit | Volume expansion (10⁻⁶/K) | Bulk modulus (GPa) |
| --- | --- | --- | --- |
| 300 | Parabola, as above | 45.1 | 27.1 |
| 300 | Cubic | 40.1 | 29.3 |
| 300 | Quartic | 32.9 | 35.5 |
| 400 | Parabola, as above | 47.6 | 26.2 |
| 400 | Cubic | 39.2 | 29.9 |
| 400 | Quartic | 26.4 | 41.8 |

So these quasi-harmonic values hang on the fit's order, which no bar covers. The higher orders also follow the noise more, so they don't replace the parabola's.

## Inelastic neutron scattering of polymorph S15

The phonons here are calculated in the learned interatomic potential that was used for the structure search.

A neutron that creates a phonon loses that phonon's energy, so the scattering at each momentum transfer Q maps the spectrum. For one mode of angular frequency ω and eigenvector e, the strength is |Σ b·exp(−Q·U·Q/2)·(Q·e)/√m|²·(n + 1)·ħ/(2ω). Σ runs over the primitive cell's N atoms, b is the natural element's coherent scattering length in pymatgen's table, U the atom's mean square displacement, m its mass and n the mode's occupation. The dynamical matrix is taken at Q with the atoms' positions in its phases, so e already holds the phase factor through which the atoms interfere. S(Q, E) is the sum of the strengths in an energy bin, averaged over the directions of Q, and divided by N and by the bin's width. Modes under 0.1 THz are left out.

### Polymorph S15

The phonons are the learned potential's, from a supercell of 196 atoms. In each of 40 shells of Q, 0.25 1/Å thick, 100 vectors were drawn at random. The table gives S(Q, E) in thousandths of fm² per meV and atom, averaged over ranges of Q in 1/Å. Empty rows are skipped. Below the optical modes the scattering comes from few of the vectors, and is the least sure. Warming fills the low modes, but its thermal factor also weakens every one-phonon line, so the warm spectrum can lie under the cold one at high energies.

| Energy (meV) | 20 K, Q 0 to 2 | 20 K, Q 2 to 4 | 20 K, Q 4 to 6 | 20 K, Q 6 to 8 | 20 K, Q 8 to 10 | 300 K, Q 2 to 10 |
| --- | --- | --- | --- | --- | --- | --- |
| 0.0 to 1.3 | 0.8 | 13.5 | 28.0 | 52.6 | 82.4 | 234.8 |
| 1.3 to 2.7 | 2.3 | 31.7 | 73.6 | 130.4 | 154.7 | 423.7 |
| 2.7 to 4.0 | 3.8 | 39.7 | 104.4 | 168.3 | 283.9 | 470.6 |
| 4.0 to 5.4 | 4.8 | 50.4 | 128.2 | 246.7 | 349.9 | 483.6 |
| 5.4 to 6.7 | 5.8 | 52.7 | 138.4 | 256.8 | 377.4 | 438.8 |
| 6.7 to 8.0 | 6.5 | 56.8 | 151.3 | 268.6 | 429.4 | 405.3 |
| 8.0 to 9.4 | 5.4 | 41.2 | 112.6 | 191.1 | 286.5 | 253.5 |
| 9.4 to 10.7 | 5.3 | 37.3 | 99.8 | 179.6 | 268.4 | 209.7 |
| 10.7 to 12.1 | 3.2 | 21.1 | 55.6 | 102.9 | 159.0 | 113.1 |
| 12.1 to 13.4 | 1.2 | 10.5 | 27.1 | 49.2 | 71.9 | 49.4 |
| 13.4 to 14.7 | 2.0 | 11.2 | 32.2 | 56.2 | 78.6 | 48.9 |
| 14.7 to 16.1 | 3.1 | 17.1 | 48.3 | 88.6 | 131.4 | 72.4 |
| 16.1 to 17.4 | 4.0 | 28.6 | 73.8 | 128.9 | 189.1 | 100.7 |
| 17.4 to 18.8 | 3.7 | 24.1 | 65.5 | 116.1 | 167.5 | 85.0 |
| 18.8 to 20.1 | 2.8 | 18.4 | 45.8 | 82.0 | 121.4 | 56.9 |
| 20.1 to 21.5 | 3.8 | 18.7 | 47.2 | 80.0 | 130.3 | 56.7 |
| 21.5 to 22.8 | 2.2 | 10.7 | 25.8 | 45.7 | 76.3 | 32.0 |
| 22.8 to 24.1 | 0.9 | 4.7 | 11.7 | 21.3 | 30.9 | 13.4 |
| 24.1 to 25.5 | 1.1 | 5.3 | 12.6 | 25.3 | 39.2 | 15.2 |
| 25.5 to 26.8 | 1.5 | 9.2 | 24.1 | 45.8 | 65.3 | 27.2 |
| 26.8 to 28.2 | 0.8 | 5.3 | 15.7 | 23.3 | 36.5 | 16.3 |
| 28.2 to 29.5 | 0.2 | 2.6 | 5.7 | 10.5 | 14.3 | 6.5 |
| 33.5 to 34.9 | 0.3 | 4.6 | 10.2 | 15.4 | 25.1 | 10.2 |
| 34.9 to 36.2 | 0.3 | 4.1 | 11.5 | 19.7 | 24.4 | 10.9 |
| 36.2 to 37.5 | 0.4 | 6.1 | 15.6 | 25.2 | 39.4 | 15.4 |
| 37.5 to 38.9 | 0.2 | 3.6 | 9.2 | 16.3 | 20.9 | 8.8 |
| 38.9 to 40.2 | 0.3 | 3.4 | 7.4 | 14.2 | 19.9 | 7.7 |
| 40.2 to 41.6 | 0.3 | 1.8 | 4.1 | 7.7 | 13.0 | 4.4 |
| 41.6 to 42.9 | 0.0 | 0.3 | 0.7 | 1.6 | 3.3 | 0.9 |
| 42.9 to 44.2 | 0.4 | 2.9 | 6.1 | 13.2 | 18.2 | 6.8 |
| 44.2 to 45.6 | 0.2 | 1.7 | 3.7 | 6.9 | 9.0 | 3.6 |
| 45.6 to 46.9 | 0.2 | 1.2 | 3.5 | 6.0 | 9.8 | 3.3 |
| 46.9 to 48.3 | 0.3 | 1.4 | 4.6 | 8.6 | 10.1 | 4.1 |
| 48.3 to 49.6 | 0.7 | 3.4 | 8.5 | 14.3 | 18.9 | 7.4 |
| 49.6 to 51.0 | 1.3 | 6.6 | 14.1 | 28.8 | 39.3 | 14.3 |
| 51.0 to 52.3 | 0.9 | 3.7 | 10.5 | 19.8 | 27.4 | 9.7 |

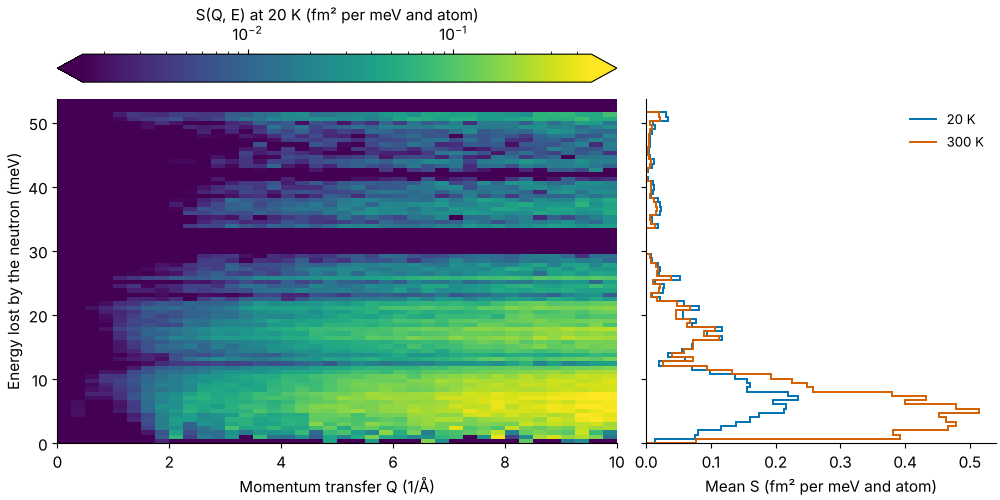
The coherent one-phonon scattering by a powder of S15 at 20 K (left, on a logarithmic scale), and its mean over Q from 2 to 10 1/Å at two temperatures (right). The speckle comes from sampling 100 vectors in each shell of Q.

These are the peaks of the mean spectrum at 20 K. A peak is a bin, 0.67 meV wide, that stands over three combined standard errors above the dip between it and any higher one. The search starts after the first bin that lies wholly above 0.1 THz, and at most the ten highest are listed.

| Energy (meV) | THz | S (fm² per meV and atom) | Standard error of S over ten batches of directions |
| --- | --- | --- | --- |
| 5.7 | 1.38 | 0.2162 | ±0.0044 |
| 7.0 | 1.70 | 0.2339 | ±0.0045 |
| 13.1 | 3.16 | 0.0594 | ±0.0019 |
| 16.4 | 3.97 | 0.1165 | ±0.0024 |
| 17.8 | 4.30 | 0.1166 | ±0.0022 |
| 21.1 | 5.11 | 0.0821 | ±0.0015 |
| 24.5 | 5.92 | 0.0281 | ±0.0012 |
| 25.8 | 6.24 | 0.0524 | ±0.0018 |
| 36.5 | 8.83 | 0.0223 | ±0.0009 |
| 50.6 | 12.24 | 0.0339 | ±0.0009 |

### Limits

As a test, six supercells were drawn from the harmonic phonons' own distribution of displacements, with zero-point motion. This is the rms force that the harmonic constants miss in them, as a share of the whole, at the first of 100, 300 and 600 K where it passes 40%. A large share need not shift an element's mean frequency much.

| T (K) | All atoms of S15 | F | Mn | As | Te |
| --- | --- | --- | --- | --- | --- |
| 600 | 44% | 48% | 49% | 45% | 41% |

The bars cover the sampling alone. Incoherent scattering, absorption, scattering by several phonons and the modes' widths are left out, as is which Q and E an instrument can reach. In S15 44% of the rms force at 600 K isn't harmonic, so its values at that temperature and above are rough. No separate long-range electric term is added to the phonons, so the splitting of longitudinal from transverse optical modes is missing at Γ and rough near it. The potential has no spins, and magnetic scattering is left out.

## Powder patterns and thermal motion of polymorph S15

DFT here is VASP in r²SCAN+rVV10.

The phonons here are calculated in the learned interatomic potential that was used for the structure search.

A powder pattern is how a laboratory would recognise the phase. The lines' places follow from the cell by Bragg's law, λ = 2d sin θ, and their strengths from the structure factor F = Σ f·exp(−2π² g·U·g)·exp(2πi g·r), summed over the atoms. Here g is the reciprocal vector of length 1/d, r an atom's place, U its tensor of mean square displacements, and f its scattering strength. For X-rays f starts at the atomic number and falls with sin θ/λ, and for neutrons it's a fixed length, which doesn't grow with the atomic number. Both come from standard tables for neutral, natural atoms. The wavelength is set to λ = 1.5406 Å (copper Kα₁) throughout.

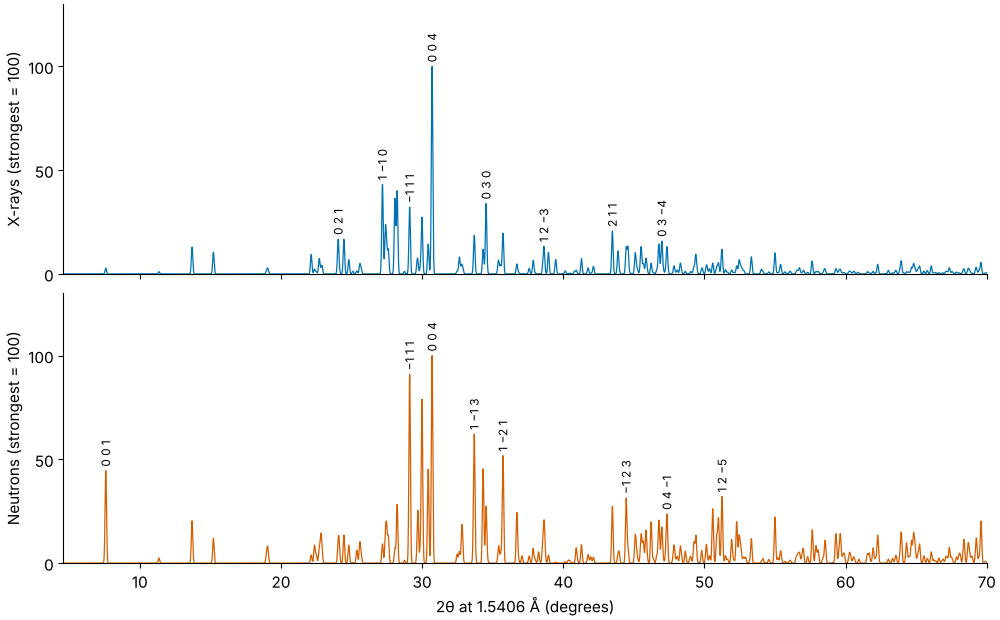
The calculated powder pattern of S15, for X-rays (top) and neutrons (bottom). Lines are given a full width of 0.12°, and some strong peaks are labelled, in the conventional cell of S15, by the reflection that adds the most at their top.

### Polymorph S15

DFT's static cell, in P1, has a = 4.144, b = 7.974 and c = 11.705 Å, with α = 88.0°, β = 81.6° and γ = 76.9°. The thermal strain comes from the learned potential's phonons in twelve strained cells. To first order it is the elastic compliance times Σ E·γ/V, where E is a mode's energy with its zero-point part, γ its Grüneisen tensor and V the volume. At 300 K that gives 0.47%, 0.32% and 0.52% along a, b and c. The cell then has a = 4.164, b = 8.000 and c = 11.767 Å, with α = 87.8°, β = 81.5° and γ = 76.7°, which is 1.2% larger in volume. The fractional coordinates are left as DFT's.

#### Thermal motion

An atom of mass m has U = Σ E·e·e*/(m·ω²), averaged over the mesh's wave vectors and summed over the branches, where E is a mode's energy with its zero-point part and e the atom's part of its eigenvector. These come from the learned potential's harmonic phonons, on a mesh of 18×10×6. A finite mesh misses a little of the longest waves' motion. At 300 K the distinct sites have the following, in Å², with B = 8π²U for the mean.

| Element and Wyckoff letter | x | y | z | Least U | Middle | Greatest | Mean U | B |
| --- | --- | --- | --- | --- | --- | --- | --- | --- |
| F a | 0.5207 | 0.6353 | 0.0661 | 0.0121 | 0.0140 | 0.0288 | 0.0183 | 1.44 |
| F a | 0.9277 | 0.8336 | 0.0809 | 0.0122 | 0.0132 | 0.0257 | 0.0170 | 1.35 |
| Mn a | 0.4093 | 0.9068 | 0.0741 | 0.0114 | 0.0146 | 0.0220 | 0.0160 | 1.26 |
| Mn a | 0.0693 | 0.5693 | 0.0438 | 0.0114 | 0.0140 | 0.0250 | 0.0168 | 1.32 |
| As a | 0.6159 | 0.2566 | 0.3316 | 0.0131 | 0.0219 | 0.0288 | 0.0213 | 1.68 |
| As a | 0.9828 | 0.5544 | 0.5373 | 0.0157 | 0.0173 | 0.0196 | 0.0175 | 1.38 |
| Te a | 0.2325 | 0.9860 | 0.3211 | 0.0135 | 0.0145 | 0.0182 | 0.0154 | 1.21 |
| Te a | 0.5107 | 0.2792 | 0.5590 | 0.0126 | 0.0162 | 0.0188 | 0.0159 | 1.25 |
| Te a | 0.1610 | 0.6320 | 0.8037 | 0.0141 | 0.0167 | 0.0200 | 0.0169 | 1.34 |
| Te a | 0.8967 | 0.2072 | 0.8327 | 0.0144 | 0.0170 | 0.0247 | 0.0187 | 1.48 |
| Te a | 0.5797 | 0.9145 | 0.8208 | 0.0122 | 0.0167 | 0.0186 | 0.0158 | 1.25 |
| Te a | 0.9691 | 0.2353 | 0.0649 | 0.0104 | 0.0160 | 0.0204 | 0.0156 | 1.23 |
| Te a | 0.0105 | 0.5167 | 0.3115 | 0.0117 | 0.0166 | 0.0184 | 0.0156 | 1.23 |
| Te a | 0.3043 | 0.8222 | 0.5333 | 0.0141 | 0.0156 | 0.0212 | 0.0170 | 1.34 |

| T (K) | Mean U of F | Mean U of Mn | Mean U of As | Mean U of Te |
| --- | --- | --- | --- | --- |
| 0 | 0.0045 | 0.0027 | 0.0025 | 0.0019 |
| 100 | 0.0074 | 0.0060 | 0.0069 | 0.0057 |
| 200 | 0.0123 | 0.0111 | 0.0131 | 0.0110 |
| 300 | 0.0177 | 0.0164 | 0.0194 | 0.0164 |
| 400 | 0.0232 | 0.0217 | 0.0257 | 0.0217 |
| 600 | 0.0343 | 0.0324 | 0.0385 | 0.0326 |
| 900 | 0.0512 | 0.0485 | 0.0577 | 0.0488 |

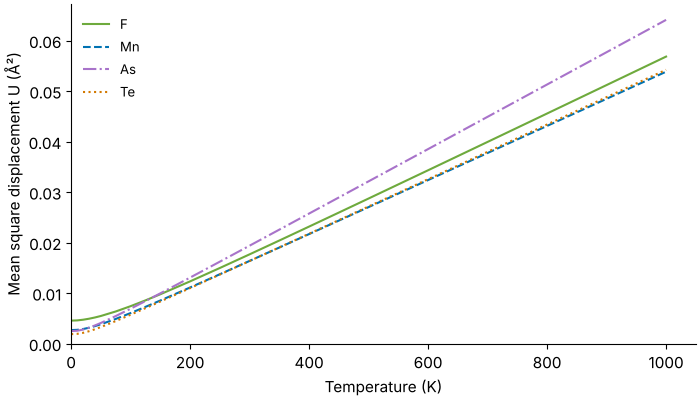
The harmonic mean square displacement along one direction in S15, averaged over directions and over each element's atoms. What remains at 0 K is zero-point motion.

#### The strongest X-ray line, worked through

For 0 0 4, d = 2.9097 Å, so 2θ = 30.70° and sin θ/λ = 0.1718 per Å. Each element's sum is over its atoms in the calculated cell of 14, and holds their phases and thermal factors.

| Element | f (electrons) | Sum, real part | Imaginary part |
| --- | --- | --- | --- |
| F | 7.20 | −0.507 | 1.775 |
| Mn | 19.98 | 0.155 | 1.752 |
| As | 27.36 | 0.124 | 1.636 |
| Te | 43.41 | 0.030 | 7.279 |

Adding f times each sum gives |F| = 408.5 electrons. The line's strength is |F|² times the number of equivalent reflections, 2, times the Lorentz and polarisation factor (1 + cos²2θ)/(sin²θ·cos θ) = 25.7. Neutrons have the same form without the factor 1 + cos²2θ.

#### Lines

From 2θ = 3.1° to 70°, 247 distinct reflections reach 1% of the strongest for X-rays or for neutrons. These are the 150 strongest. Reflections that overlap are listed apart.

| h k l | d (Å) | 2θ (°) | Equivalents | X-ray F (electrons) | X-ray strength (strongest = 100) | Neutron F (fm) | Neutron strength (strongest = 100) |
| --- | --- | --- | --- | --- | --- | --- | --- |
| 0 0 1 | 11.6386 | 7.59 | 2 | 16.2 | 2.8 | 9.6 | 44.5 |
| 0 1 −1 | 6.4578 | 13.70 | 2 | 63.4 | 12.9 | 11.6 | 20.2 |
| 0 0 2 | 5.8193 | 15.21 | 2 | 63.6 | 10.5 | 9.9 | 11.9 |
| 0 1 2 | 4.6719 | 18.98 | 2 | 30.6 | 1.5 | 7.7 | 4.7 |
| 0 1 −2 | 4.6509 | 19.07 | 2 | 38.4 | 2.4 | 9.3 | 6.7 |
| 1 0 0 | 4.0117 | 22.14 | 2 | 88.5 | 9.4 | 8.3 | 4.0 |
| 1 0 1 | 3.9706 | 22.37 | 2 | 44.4 | 2.3 | 12.2 | 8.5 |
| 1 1 0 | 3.9484 | 22.50 | 2 | 29.1 | 1.0 | 8.4 | 4.0 |
| 1 1 1 | 3.9123 | 22.71 | 2 | 80.3 | 7.3 | 10.9 | 6.6 |
| 0 2 0 | 3.8933 | 22.82 | 2 | 36.3 | 1.5 | 14.9 | 12.2 |
| 0 0 3 | 3.8795 | 22.90 | 2 | 57.5 | 3.7 | 10.2 | 5.7 |
| 0 2 1 | 3.6974 | 24.05 | 2 | 126.3 | 16.0 | 12.9 | 8.3 |
| 0 2 −1 | 3.6870 | 24.12 | 2 | 42.6 | 1.8 | 13.1 | 8.5 |
| 1 0 −1 | 3.6368 | 24.46 | 2 | 131.2 | 16.7 | 16.8 | 13.6 |
| 1 1 −1 | 3.5871 | 24.80 | 2 | 85.5 | 6.9 | 13.6 | 8.7 |
| 1 1 2 | 3.5074 | 25.37 | 2 | 40.5 | 1.5 | 11.8 | 6.3 |
| 0 1 3 | 3.4789 | 25.58 | 2 | 72.4 | 4.6 | 14.9 | 9.8 |
| 0 1 −3 | 3.4659 | 25.68 | 2 | 52.2 | 2.4 | 8.9 | 3.5 |
| 1 −1 0 | 3.2771 | 27.19 | 2 | 235.4 | 43.0 | 15.4 | 9.3 |
| 1 −1 1 | 3.2528 | 27.40 | 2 | 162.2 | 20.1 | 17.8 | 12.2 |
| 0 2 2 | 3.2429 | 27.48 | 2 | 123.6 | 11.6 | 20.2 | 15.8 |
| 0 2 −2 | 3.2289 | 27.60 | 2 | 122.8 | 11.3 | 17.9 | 12.3 |
| 1 2 0 | 3.1760 | 28.07 | 2 | 222.7 | 36.0 | 13.9 | 7.1 |
| 1 2 1 | 3.1587 | 28.23 | 2 | 235.6 | 39.8 | 27.7 | 28.2 |
| −1 1 1 | 3.0645 | 29.12 | 2 | 217.6 | 31.8 | 51.1 | 90.4 |
| 1 0 3 | 3.0109 | 29.65 | 2 | 83.5 | 4.5 | 6.9 | 1.6 |
| 1 −1 2 | 3.0059 | 29.70 | 2 | 80.5 | 4.2 | 27.1 | 24.5 |
| 1 1 3 | 2.9880 | 29.88 | 2 | 72.2 | 3.3 | 15.2 | 7.6 |
| 1 2 −1 | 2.9773 | 29.99 | 2 | 207.2 | 27.0 | 48.9 | 78.2 |
| 1 2 2 | 2.9351 | 30.43 | 2 | 153.5 | 14.4 | 37.7 | 45.2 |
| 0 0 4 | 2.9097 | 30.70 | 2 | 408.5 | 100.0 | 56.5 | 100.0 |
| 0 2 3 | 2.7545 | 32.48 | 2 | 52.5 | 1.5 | 12.4 | 4.3 |
| 0 2 −3 | 2.7417 | 32.64 | 2 | 124.2 | 8.1 | 14.0 | 5.5 |
| 0 1 4 | 2.7298 | 32.78 | 2 | 84.0 | 3.7 | 12.7 | 4.4 |
| −1 1 2 | 2.7255 | 32.83 | 2 | 40.8 | 0.9 | 23.6 | 15.4 |
| 1 2 −2 | 2.6607 | 33.66 | 2 | 80.9 | 3.2 | 25.3 | 16.8 |
| 1 −1 3 | 2.6575 | 33.70 | 2 | 181.8 | 16.2 | 43.3 | 49.3 |
| 1 2 3 | 2.6109 | 34.32 | 2 | 153.5 | 11.1 | 39.9 | 40.5 |
| 1 0 −3 | 2.6096 | 34.34 | 2 | 42.3 | 0.8 | 14.2 | 5.1 |
| 0 3 0 | 2.5955 | 34.53 | 2 | 269.6 | 33.8 | 32.7 | 26.9 |
| 1 0 4 | 2.5327 | 35.41 | 2 | 102.9 | 4.7 | 14.8 | 5.2 |
| 0 3 −1 | 2.5308 | 35.44 | 2 | 49.9 | 1.1 | 10.8 | 2.8 |
| 1 −2 0 | 2.5231 | 35.55 | 2 | 89.8 | 3.5 | 10.4 | 2.6 |
| 1 −2 1 | 2.5111 | 35.73 | 2 | 213.2 | 19.6 | 46.8 | 51.7 |
| 1 3 0 | 2.4462 | 36.71 | 2 | 107.8 | 4.7 | 32.8 | 24.2 |
| −1 2 1 | 2.4229 | 37.08 | 2 | 18.2 | 0.1 | 12.6 | 3.5 |
| 1 −2 2 | 2.3915 | 37.58 | 2 | 82.9 | 2.7 | 12.6 | 3.4 |
| 0 3 2 | 2.3746 | 37.86 | 2 | 79.5 | 2.4 | 17.2 | 6.3 |
| −1 1 3 | 2.3735 | 37.88 | 2 | 106.2 | 4.3 | 6.2 | 0.8 |
| 1 3 −1 | 2.3512 | 38.25 | 2 | 10.7 | 0.0 | 16.2 | 5.4 |
| 0 2 4 | 2.3359 | 38.51 | 2 | 19.6 | 0.1 | 12.3 | 3.1 |
| 1 3 2 | 2.3322 | 38.57 | 2 | 115.7 | 4.9 | 19.4 | 7.7 |
| 1 2 −3 | 2.3283 | 38.64 | 2 | 165.7 | 10.0 | 21.7 | 9.7 |
| 0 0 5 | 2.3277 | 38.65 | 2 | 46.2 | 0.8 | 16.0 | 5.3 |
| 0 2 −4 | 2.3255 | 38.69 | 2 | 35.0 | 0.4 | 14.5 | 4.3 |
| 1 −1 4 | 2.3107 | 38.95 | 2 | 170.7 | 10.4 | 13.9 | 3.9 |
| 1 2 4 | 2.2817 | 39.46 | 2 | 141.6 | 6.9 | 4.4 | 0.4 |
| 1 −2 3 | 2.2039 | 40.92 | 2 | 75.3 | 1.8 | 19.9 | 7.3 |
| 1 3 −2 | 2.1851 | 41.28 | 2 | 153.3 | 7.4 | 22.2 | 8.9 |
| 0 3 3 | 2.1619 | 41.75 | 2 | 89.5 | 2.4 | 13.6 | 3.3 |
| 1 1 5 | 2.1430 | 42.13 | 2 | 110.1 | 3.6 | 12.8 | 2.9 |
| 2 1 1 | 2.0799 | 43.48 | 2 | 272.1 | 20.7 | 40.6 | 27.4 |
| −1 1 4 | 2.0621 | 43.87 | 2 | 198.1 | 10.7 | 14.8 | 3.6 |
| 2 1 0 | 2.0582 | 43.96 | 2 | 67.7 | 1.2 | 17.1 | 4.8 |
| 2 1 2 | 2.0369 | 44.44 | 2 | 74.1 | 1.5 | 13.3 | 2.8 |
| −1 2 3 | 2.0363 | 44.46 | 2 | 203.3 | 11.0 | 42.1 | 28.3 |
| 1 2 −4 | 2.0309 | 44.58 | 2 | 219.2 | 12.7 | 20.5 | 6.7 |
| 1 −1 5 | 2.0091 | 45.09 | 2 | 188.9 | 9.2 | 27.1 | 11.4 |
| 2 0 0 | 2.0058 | 45.17 | 2 | 106.7 | 2.9 | 19.7 | 6.0 |
| 1 2 5 | 1.9912 | 45.52 | 2 | 212.0 | 11.3 | 26.8 | 11.0 |
| 1 3 −3 | 1.9891 | 45.57 | 2 | 30.8 | 0.2 | 13.9 | 2.9 |
| 2 0 2 | 1.9853 | 45.66 | 2 | 121.2 | 3.7 | 22.8 | 7.9 |
| 2 1 −1 | 1.9775 | 45.85 | 2 | 163.4 | 6.6 | 31.3 | 14.8 |
| 1 3 4 | 1.9625 | 46.22 | 2 | 145.7 | 5.2 | 36.5 | 19.9 |
| 0 4 0 | 1.9466 | 46.62 | 2 | 84.5 | 1.7 | 15.6 | 3.6 |
| 0 3 4 | 1.9414 | 46.75 | 2 | 203.8 | 9.8 | 28.0 | 11.5 |
| 2 1 3 | 1.9401 | 46.79 | 2 | 106.7 | 2.7 | 20.5 | 6.1 |
| 0 0 6 | 1.9398 | 46.80 | 2 | 108.8 | 2.8 | 17.3 | 4.4 |
| −1 3 1 | 1.9346 | 46.93 | 2 | 114.4 | 3.1 | 15.4 | 3.4 |
| 0 3 −4 | 1.9324 | 46.98 | 2 | 241.5 | 13.7 | 31.9 | 14.8 |
| 0 4 1 | 1.9214 | 47.27 | 2 | 95.7 | 2.1 | 19.1 | 5.2 |
| 0 4 −1 | 1.9185 | 47.35 | 2 | 220.7 | 11.2 | 37.4 | 20.0 |
| 1 0 −5 | 1.8995 | 47.85 | 2 | 128.3 | 3.7 | 23.9 | 8.1 |
| 1 1 −5 | 1.8910 | 48.08 | 2 | 89.9 | 1.8 | 15.1 | 3.2 |
| 1 4 −1 | 1.8832 | 48.29 | 2 | 149.9 | 4.9 | 23.3 | 7.5 |
| 2 2 3 | 1.8703 | 48.64 | 2 | 74.6 | 1.2 | 20.5 | 5.7 |
| 2 1 −2 | 1.8564 | 49.03 | 2 | 73.6 | 1.1 | 14.3 | 2.8 |
| 0 4 2 | 1.8487 | 49.25 | 2 | 111.3 | 2.6 | 19.9 | 5.3 |
| 1 1 6 | 1.8482 | 49.26 | 2 | 55.6 | 0.7 | 18.4 | 4.5 |
| 2 −1 0 | 1.8442 | 49.38 | 2 | 156.9 | 5.1 | 17.4 | 4.0 |
| 0 4 −2 | 1.8435 | 49.40 | 2 | 141.9 | 4.2 | 26.3 | 9.2 |
| −1 2 4 | 1.8296 | 49.80 | 2 | 91.8 | 1.7 | 21.1 | 5.9 |
| 2 0 −2 | 1.8184 | 50.13 | 2 | 121.3 | 3.0 | 24.8 | 8.0 |
| 2 1 4 | 1.8105 | 50.36 | 2 | 86.9 | 1.5 | 16.4 | 3.5 |
| −1 1 5 | 1.8030 | 50.58 | 2 | 162.7 | 5.2 | 45.2 | 26.2 |
| 1 3 −4 | 1.7936 | 50.87 | 2 | 61.1 | 0.7 | 25.4 | 8.2 |
| 2 2 −2 | 1.7935 | 50.87 | 2 | 106.9 | 2.2 | 18.4 | 4.3 |
| 1 −2 5 | 1.7896 | 50.99 | 2 | 164.2 | 5.2 | 40.8 | 21.1 |
| 1 4 3 | 1.7817 | 51.23 | 2 | 144.2 | 4.0 | 17.9 | 4.0 |
| 1 2 −5 | 1.7812 | 51.25 | 2 | 177.8 | 6.1 | 46.6 | 27.2 |
| 2 0 4 | 1.7734 | 51.49 | 2 | 103.5 | 2.0 | 16.9 | 3.6 |
| 1 −1 6 | 1.7596 | 51.92 | 2 | 101.5 | 1.9 | 30.3 | 11.2 |
| 1 2 6 | 1.7484 | 52.28 | 2 | 144.9 | 3.9 | 40.5 | 19.9 |
| 0 4 3 | 1.7432 | 52.45 | 2 | 181.9 | 6.0 | 31.6 | 12.1 |
| 0 2 6 | 1.7395 | 52.57 | 2 | 105.4 | 2.0 | 22.2 | 5.9 |
| 0 3 −5 | 1.7289 | 52.92 | 2 | 17.7 | 0.1 | 15.5 | 2.9 |
| 2 1 −3 | 1.7166 | 53.32 | 2 | 199.8 | 7.0 | 28.2 | 9.3 |
| 2 1 5 | 1.6685 | 54.99 | 2 | 247.2 | 10.0 | 44.4 | 22.0 |
| 2 −1 4 | 1.6579 | 55.37 | 2 | 150.2 | 3.6 | 18.9 | 4.0 |
| 0 4 4 | 1.6214 | 56.73 | 2 | 136.5 | 2.8 | 20.7 | 4.6 |
| 1 1 7 | 1.6168 | 56.90 | 2 | 56.2 | 0.5 | 17.4 | 3.2 |
| 1 3 −5 | 1.6144 | 57.00 | 2 | 43.8 | 0.3 | 21.3 | 4.8 |
| 1 −2 6 | 1.6063 | 57.31 | 2 | 70.3 | 0.7 | 17.3 | 3.1 |
| 2 4 1 | 1.5985 | 57.62 | 2 | 187.3 | 5.2 | 28.8 | 8.6 |
| −2 2 1 | 1.5976 | 57.65 | 2 | 96.4 | 1.4 | 28.8 | 8.6 |
| −1 1 6 | 1.5915 | 57.89 | 2 | 58.7 | 0.5 | 24.0 | 5.9 |
| 2 4 0 | 1.5880 | 58.03 | 2 | 56.6 | 0.5 | 18.0 | 3.3 |
| 2 −2 3 | 1.5753 | 58.55 | 2 | 67.7 | 0.7 | 24.0 | 5.8 |
| 0 5 0 | 1.5573 | 59.29 | 2 | 58.9 | 0.5 | 24.4 | 5.9 |
| 0 3 6 | 1.5573 | 59.29 | 2 | 84.1 | 1.0 | 18.3 | 3.3 |
| 1 −1 7 | 1.5561 | 59.34 | 2 | 92.2 | 1.2 | 25.2 | 6.3 |
| 2 0 −4 | 1.5516 | 59.53 | 2 | 90.1 | 1.1 | 21.5 | 4.6 |
| 2 4 −1 | 1.5495 | 59.62 | 2 | 74.1 | 0.7 | 23.7 | 5.5 |
| 1 2 7 | 1.5489 | 59.64 | 2 | 73.5 | 0.7 | 24.7 | 6.0 |
| 0 5 1 | 1.5445 | 59.83 | 2 | 41.9 | 0.2 | 17.0 | 2.8 |
| 0 5 −1 | 1.5426 | 59.91 | 2 | 23.7 | 0.1 | 18.7 | 3.4 |
| 2 4 3 | 1.5335 | 60.30 | 2 | 77.4 | 0.8 | 18.4 | 3.3 |
| 0 4 5 | 1.4967 | 61.95 | 2 | 98.6 | 1.2 | 28.0 | 7.3 |
| 0 4 −5 | 1.4898 | 62.27 | 2 | 190.5 | 4.5 | 36.5 | 12.3 |
| 1 3 −6 | 1.4567 | 63.85 | 2 | 124.4 | 1.8 | 19.8 | 3.5 |
| 0 0 8 | 1.4548 | 63.94 | 2 | 225.8 | 6.0 | 40.0 | 14.2 |
| 0 5 3 | 1.4476 | 64.30 | 2 | 43.7 | 0.2 | 26.1 | 6.0 |
| 1 −2 7 | 1.4469 | 64.33 | 2 | 84.8 | 0.8 | 21.9 | 4.2 |
| 2 1 −5 | 1.4403 | 64.66 | 2 | 166.7 | 3.2 | 34.8 | 10.6 |
| 2 −3 0 | 1.4375 | 64.80 | 2 | 192.5 | 4.2 | 37.9 | 12.5 |
| 1 4 −5 | 1.4357 | 64.90 | 2 | 111.3 | 1.4 | 25.0 | 5.4 |
| 0 1 8 | 1.4313 | 65.12 | 2 | 107.6 | 1.3 | 18.4 | 2.9 |
| 2 −3 2 | 1.4290 | 65.24 | 2 | 165.8 | 3.1 | 30.9 | 8.2 |
| 2 4 −3 | 1.4131 | 66.06 | 2 | 160.6 | 2.8 | 23.2 | 4.6 |
| 2 −3 3 | 1.3938 | 67.10 | 2 | 100.1 | 1.1 | 18.5 | 2.9 |
| 2 4 5 | 1.3892 | 67.35 | 2 | 151.9 | 2.4 | 28.8 | 6.8 |
| 0 5 4 | 1.3757 | 68.10 | 2 | 35.4 | 0.1 | 22.0 | 3.9 |
| 2 2 7 | 1.3715 | 68.34 | 2 | 68.8 | 0.5 | 21.9 | 3.9 |
| 0 4 −6 | 1.3708 | 68.38 | 2 | 108.7 | 1.2 | 23.7 | 4.5 |
| 0 5 −4 | 1.3703 | 68.41 | 2 | 55.3 | 0.3 | 21.2 | 3.6 |
| 2 5 −1 | 1.3658 | 68.67 | 2 | 146.2 | 2.1 | 30.5 | 7.5 |
| −2 3 2 | 1.3644 | 68.74 | 2 | 122.2 | 1.5 | 25.4 | 5.2 |
| 3 1 3 | 1.3563 | 69.21 | 2 | 129.1 | 1.6 | 22.0 | 3.9 |
| 2 5 3 | 1.3553 | 69.27 | 2 | 146.4 | 2.1 | 35.2 | 9.8 |
| 1 −5 1 | 1.3500 | 69.58 | 2 | 218.8 | 4.7 | 48.8 | 18.9 |

### Limits

As a test, six supercells were drawn from the harmonic phonons' own distribution of displacements, with zero-point motion. This is the rms force that the harmonic constants miss in them, as a share of the whole, at the first of 100, 300 and 600 K where it passes 40%. A large share need not shift an element's mean frequency much.

| T (K) | All atoms of S15 | F | Mn | As | Te |
| --- | --- | --- | --- | --- | --- |
| 600 | 44% | 48% | 49% | 45% | 41% |

Texture, absorption, anomalous scattering and diffuse scattering are left out. The neutron pattern is the nuclei's alone, with no magnetic lines. In S15 44% of the rms force at 600 K isn't harmonic, so its values at that temperature and above are rough. No separate long-range electric term is added to the phonons, so the splitting of longitudinal from transverse optical modes is missing at Γ and rough near it. Fluorescence from Mn would raise the background at this wavelength (copper Kα₁).

## Local structure and the atoms' vibrations of polymorph S15

The phonons here are calculated in the learned interatomic potential that was used for the structure search.

Total scattering and X-ray absorption fine structure see distances between atoms, blurred by vibration. Neighbours tend to move together, so the blur is less than their separate motions would give. For two atoms joined by the unit vector d, the mean square relative displacement is σ² = d·U₁·d + d·U₂·d − 2⟨(d·u₁)(d·u₂)⟩, where U is an atom's own mean square displacement and the last term is summed over all the phonons with their phases.

### Polymorph S15

The phonons are the learned potential's, from a supercell of 196 atoms and a mesh of 18×10×6 wave vectors. Distances are those of its static structure, with no thermal expansion.

#### Near contacts

Each row is a set of contacts that symmetry makes equal, in the first shell of its two elements. Two elements are listed if their shortest distance is within 1.25 times the larger of their nearest-neighbour distances. A shell ends at the widest gap in their distances that begins within 1.35 times the shortest. σ² is in Å². The last column is the share of the two atoms' separate motion at 300 K that their moving together removes.

| Pair | Length (Å) | In the primitive cell | σ² at 20 K | σ² at 100 K | σ² at 200 K | σ² at 300 K | σ² at 450 K | σ² at 600 K | Correlation |
| --- | --- | --- | --- | --- | --- | --- | --- | --- | --- |
| F–F | 2.571 | 1 | 0.0050 | 0.0055 | 0.0068 | 0.0087 | 0.0119 | 0.0153 | 67% |
| F–F | 2.581 | 1 | 0.0051 | 0.0055 | 0.0068 | 0.0087 | 0.0120 | 0.0155 | 65% |
| Mn–F | 2.095 | 1 | 0.0037 | 0.0039 | 0.0048 | 0.0062 | 0.0085 | 0.0110 | 76% |
| Mn–F | 2.098 | 1 | 0.0037 | 0.0040 | 0.0050 | 0.0065 | 0.0089 | 0.0116 | 76% |
| Mn–F | 2.100 | 1 | 0.0037 | 0.0040 | 0.0050 | 0.0064 | 0.0088 | 0.0114 | 74% |
| Mn–F | 2.121 | 1 | 0.0040 | 0.0043 | 0.0055 | 0.0072 | 0.0101 | 0.0131 | 73% |
| Mn–F | 2.173 | 1 | 0.0044 | 0.0050 | 0.0070 | 0.0094 | 0.0134 | 0.0175 | 64% |
| Mn–F | 2.182 | 1 | 0.0045 | 0.0052 | 0.0073 | 0.0099 | 0.0141 | 0.0185 | 63% |
| Te–F | 3.175 | 1 | 0.0045 | 0.0060 | 0.0092 | 0.0129 | 0.0187 | 0.0246 | 48% |
| Te–F | 3.313 | 1 | 0.0046 | 0.0064 | 0.0100 | 0.0141 | 0.0205 | 0.0271 | 42% |
| Te–F | 3.478 | 1 | 0.0062 | 0.0097 | 0.0164 | 0.0237 | 0.0349 | 0.0463 | 27% |
| Te–F | 3.531 | 1 | 0.0064 | 0.0089 | 0.0146 | 0.0210 | 0.0308 | 0.0407 | 39% |
| Te–F | 3.604 | 1 | 0.0064 | 0.0090 | 0.0148 | 0.0212 | 0.0312 | 0.0413 | 40% |
| Te–F | 3.606 | 1 | 0.0066 | 0.0094 | 0.0157 | 0.0226 | 0.0332 | 0.0439 | 41% |
| Te–F | 3.615 | 1 | 0.0066 | 0.0096 | 0.0161 | 0.0232 | 0.0341 | 0.0451 | 45% |
| Te–F | 3.615 | 1 | 0.0068 | 0.0108 | 0.0184 | 0.0267 | 0.0394 | 0.0522 | 29% |
| Te–F | 3.644 | 1 | 0.0069 | 0.0106 | 0.0180 | 0.0260 | 0.0384 | 0.0508 | 25% |
| Te–F | 3.731 | 1 | 0.0070 | 0.0120 | 0.0208 | 0.0303 | 0.0447 | 0.0593 | 13% |
| Te–F | 3.746 | 1 | 0.0066 | 0.0098 | 0.0164 | 0.0237 | 0.0349 | 0.0462 | 38% |
| Te–F | 3.879 | 1 | 0.0063 | 0.0099 | 0.0169 | 0.0243 | 0.0359 | 0.0475 | 32% |
| Te–F | 3.956 | 1 | 0.0069 | 0.0108 | 0.0184 | 0.0266 | 0.0392 | 0.0520 | 29% |
| Te–F | 4.062 | 1 | 0.0067 | 0.0107 | 0.0183 | 0.0264 | 0.0390 | 0.0517 | 28% |
| Te–F | 4.112 | 1 | 0.0074 | 0.0121 | 0.0210 | 0.0305 | 0.0451 | 0.0599 | 21% |
| Mn–Te | 2.786 | 1 | 0.0024 | 0.0030 | 0.0047 | 0.0067 | 0.0097 | 0.0129 | 71% |
| Mn–Te | 2.844 | 1 | 0.0032 | 0.0045 | 0.0075 | 0.0109 | 0.0160 | 0.0212 | 73% |
| Mn–Te | 2.865 | 1 | 0.0027 | 0.0038 | 0.0062 | 0.0088 | 0.0129 | 0.0171 | 63% |
| Mn–Te | 2.962 | 1 | 0.0036 | 0.0057 | 0.0099 | 0.0145 | 0.0214 | 0.0284 | 59% |
| Mn–Te | 2.981 | 1 | 0.0036 | 0.0055 | 0.0095 | 0.0138 | 0.0204 | 0.0271 | 60% |
| Mn–Te | 3.177 | 1 | 0.0046 | 0.0092 | 0.0169 | 0.0249 | 0.0371 | 0.0493 | 34% |
| Te–As | 2.628 | 1 | 0.0018 | 0.0020 | 0.0030 | 0.0041 | 0.0059 | 0.0078 | 85% |
| Te–As | 2.657 | 1 | 0.0020 | 0.0025 | 0.0039 | 0.0056 | 0.0081 | 0.0107 | 81% |
| Te–As | 2.727 | 1 | 0.0024 | 0.0031 | 0.0051 | 0.0073 | 0.0107 | 0.0142 | 77% |
| Te–As | 2.739 | 1 | 0.0024 | 0.0031 | 0.0051 | 0.0073 | 0.0107 | 0.0142 | 79% |
| Te–As | 2.741 | 1 | 0.0026 | 0.0037 | 0.0062 | 0.0090 | 0.0133 | 0.0176 | 76% |
| Te–As | 2.829 | 1 | 0.0032 | 0.0054 | 0.0096 | 0.0141 | 0.0209 | 0.0277 | 69% |
| Te–As | 3.030 | 1 | 0.0044 | 0.0093 | 0.0175 | 0.0258 | 0.0385 | 0.0512 | 43% |
| Te–As | 3.054 | 1 | 0.0036 | 0.0069 | 0.0126 | 0.0185 | 0.0275 | 0.0366 | 50% |
| Te–As | 3.088 | 1 | 0.0037 | 0.0068 | 0.0124 | 0.0183 | 0.0272 | 0.0362 | 47% |
| Te–As | 3.224 | 1 | 0.0039 | 0.0080 | 0.0148 | 0.0218 | 0.0325 | 0.0432 | 35% |
| Te–As | 3.256 | 1 | 0.0045 | 0.0099 | 0.0186 | 0.0276 | 0.0411 | 0.0547 | 28% |
| Te–As | 3.322 | 1 | 0.0036 | 0.0075 | 0.0139 | 0.0205 | 0.0305 | 0.0406 | 38% |
| Te–Te | 2.773 | 1 | 0.0016 | 0.0019 | 0.0030 | 0.0043 | 0.0062 | 0.0082 | 85% |
| Te–Te | 2.778 | 1 | 0.0016 | 0.0019 | 0.0029 | 0.0042 | 0.0061 | 0.0080 | 87% |
| Te–Te | 2.853 | 1 | 0.0020 | 0.0027 | 0.0046 | 0.0066 | 0.0098 | 0.0130 | 81% |
| Te–Te | 2.875 | 1 | 0.0021 | 0.0032 | 0.0055 | 0.0080 | 0.0118 | 0.0157 | 75% |

Where a shell is narrow, a measurement sees its thermal σ² and the static variance of its lengths added together. By kind, and split at any gap of over 0.2 Å, these are:

| Pair | Contacts in the primitive cell | Mean length (Å) | Static variance (Å²) | Thermal σ² at 20 K (Å²) | At 300 K | Range of lengths (Å) | Range of σ² at 300 K |
| --- | --- | --- | --- | --- | --- | --- | --- |
| F–F | 2 | 2.576 | 0.0000 | 0.0051 | 0.0087 | 2.571 to 2.581 | 0.0087 to 0.0087 |
| Mn–F | 6 | 2.128 | 0.0013 | 0.0040 | 0.0076 | 2.095 to 2.182 | 0.0062 to 0.0099 |
| Te–F | 15 | 3.671 | 0.0619 | 0.0064 | 0.0235 | 3.175 to 4.112 | 0.0129 to 0.0305 |
| Mn–Te | 6 | 2.936 | 0.0161 | 0.0034 | 0.0133 | 2.786 to 3.177 | 0.0067 to 0.0249 |
| Te–As from 2.63 Å | 6 | 2.720 | 0.0042 | 0.0024 | 0.0079 | 2.628 to 2.829 | 0.0041 to 0.0141 |
| Te–As from 3.03 Å | 6 | 3.162 | 0.0121 | 0.0040 | 0.0221 | 3.030 to 3.322 | 0.0183 to 0.0276 |
| Te–Te | 4 | 2.820 | 0.0020 | 0.0018 | 0.0058 | 2.773 to 2.875 | 0.0042 to 0.0080 |

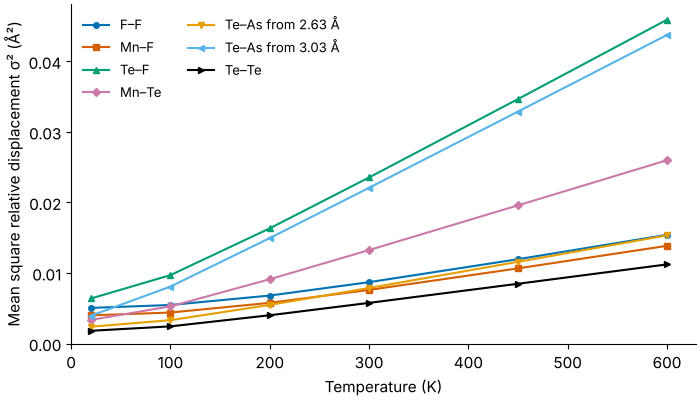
The mean σ² of each kind of near contact in S15. A stiff bond has a small value that rises slowly.

#### Pair distribution

Every pair within 13.5 Å adds a Gaussian of variance σ² at its distance. With ρᵢⱼ(r) the pairs of two elements per Å and per atom, each counted from both of its atoms, ρ the atoms per Å³ and w an element's weight, G(r) = Σ wᵢ·wⱼ·ρᵢⱼ(r)/(⟨w⟩²·r) − 4πr·ρ. Here ρ = 1/26.162. For X-rays w is taken as the atomic number, and for neutrons it is the natural element's scattering length in pymatgen's table. That length is negative for Mn, whose pairs with the other elements give negative peaks. At 300 K, in 1/Å²:

| r (Å) | X-rays | neutrons |
| --- | --- | --- |
| 1.20 | −0.58 | −0.58 |
| 1.30 | −0.62 | −0.62 |
| 1.40 | −0.67 | −0.67 |
| 1.50 | −0.72 | −0.72 |
| 1.60 | −0.77 | −0.77 |
| 1.70 | −0.82 | −0.82 |
| 1.80 | −0.86 | −0.87 |
| 1.90 | −0.90 | −0.99 |
| 2.00 | −0.85 | −1.73 |
| 2.10 | −0.76 | −2.79 |
| 2.20 | −0.89 | −2.22 |
| 2.30 | −1.06 | −1.40 |
| 2.40 | −1.14 | −1.05 |
| 2.50 | −1.06 | −0.46 |
| 2.60 | −0.27 | 0.93 |
| 2.70 | 1.02 | 1.58 |
| 2.80 | 1.86 | 1.05 |
| 2.90 | 0.73 | −0.36 |
| 3.00 | −0.08 | −0.62 |
| 3.10 | −0.22 | −0.15 |
| 3.20 | −0.21 | 0.26 |
| 3.30 | −0.33 | 0.37 |
| 3.40 | −0.56 | 0.28 |
| 3.50 | −0.61 | 0.35 |
| 3.60 | −0.24 | 0.83 |
| 3.70 | 0.27 | 1.20 |
| 3.80 | 0.72 | 1.29 |
| 3.90 | 1.30 | 1.62 |
| 4.00 | 2.05 | 2.35 |
| 4.10 | 2.53 | 2.88 |
| 4.20 | 2.15 | 2.33 |
| 4.30 | 1.25 | 1.11 |
| 4.40 | 0.53 | 0.04 |
| 4.50 | −0.01 | −0.90 |
| 4.60 | −0.51 | −1.66 |
| 4.70 | −0.92 | −1.92 |
| 4.80 | −1.17 | −1.87 |
| 4.90 | −1.29 | −1.81 |
| 5.00 | −1.32 | −1.75 |
| 5.10 | −1.27 | −1.74 |
| 5.20 | −1.21 | −1.75 |
| 5.30 | −1.14 | −1.57 |
| 5.40 | −1.03 | −1.09 |
| 5.50 | −0.89 | −0.43 |
| 5.60 | −0.70 | 0.17 |
| 5.70 | −0.37 | 0.60 |
| 5.80 | 0.04 | 0.82 |
| 5.90 | 0.38 | 0.89 |
| 6.00 | 0.72 | 1.03 |
| 6.10 | 1.02 | 1.26 |
| 6.20 | 1.05 | 1.39 |
| 6.30 | 0.82 | 1.33 |
| 6.40 | 0.53 | 1.02 |
| 6.50 | 0.37 | 0.61 |
| 6.60 | 0.39 | 0.39 |
| 6.70 | 0.53 | 0.37 |
| 6.80 | 0.56 | 0.26 |
| 6.90 | 0.39 | −0.05 |
| 7.00 | 0.14 | −0.33 |
| 7.10 | −0.06 | −0.49 |
| 7.20 | −0.23 | −0.67 |
| 7.30 | −0.38 | −0.94 |
| 7.40 | −0.47 | −1.08 |
| 7.50 | −0.46 | −0.94 |
| 7.60 | −0.38 | −0.59 |
| 7.70 | −0.23 | −0.19 |
| 7.80 | −0.01 | 0.20 |
| 7.90 | 0.21 | 0.51 |
| 8.00 | 0.36 | 0.69 |

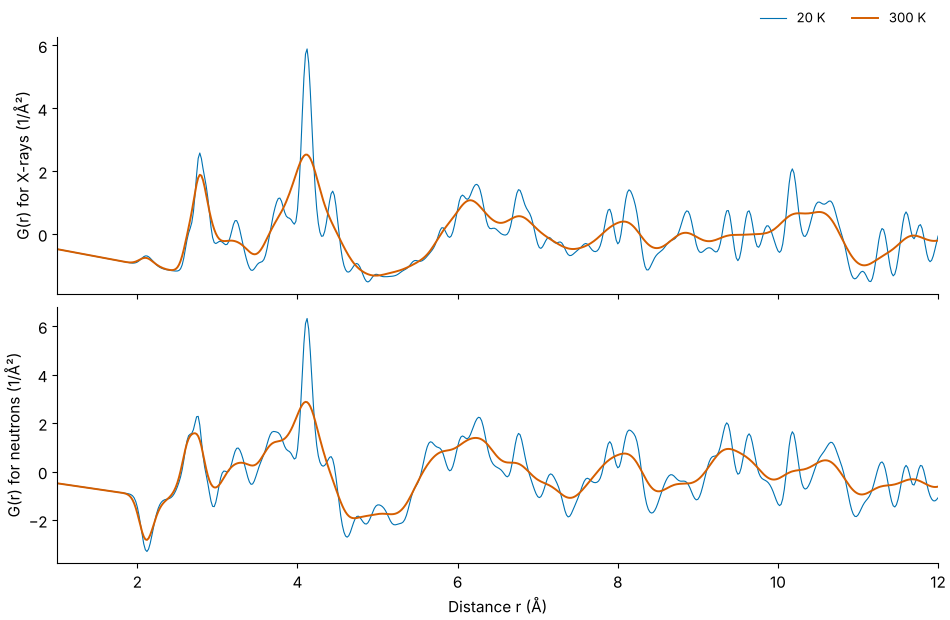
The reduced pair distribution function of S15 at 20 and 300 K, weighted for X-rays and for neutrons. The peaks' widths come from harmonic vibration alone, with no instrument's blur.

#### Kinetic energies and isotopes

An atom's kinetic energy K is half of its share of every mode's energy, and its mean force constant is its mass times its mean square angular frequency. K exceeds the classical 3kT/2 by an amount that, when hot, goes as the force constant over the mass, so among one element's sites the stiffest draws the heavy isotopes most. Modes too soft to count elsewhere are given their classical energy here. For a nominal isotope one unit heavier than the element's mean mass m, whether or not it has one, ln β = (K/kT − 3/2)/(m + 1), to first order in the mass. For the first site below at 300 K that is (44.316/25.852 − 1.5)/(19.00 + 1) = 10.71×10⁻³. Between two phases at equilibrium the difference of their 1000 ln β is the vibrational part of the fractionation, per thousand. In the heaviest elements the nucleus's size matters more.

| Element | Atoms | Nearest neighbour (Å) | K at 20 K (meV) | K at 300 K | K at 600 K | Force constant (N/m) | 1000 ln β at 300 K | At 600 K |
| --- | --- | --- | --- | --- | --- | --- | --- | --- |
| F | 1 | 2.098 | 23.853 | 44.316 | 80.416 | 87 | 10.71 | 2.77 |
| F | 1 | 2.095 | 24.438 | 44.573 | 80.551 | 91 | 11.21 | 2.90 |
| Mn | 1 | 2.100 | 14.534 | 40.981 | 78.676 | 98 | 1.52 | 0.39 |
| Mn | 1 | 2.095 | 15.125 | 41.183 | 78.781 | 107 | 1.66 | 0.42 |
| As | 1 | 2.628 | 12.062 | 40.279 | 78.314 | 90 | 0.76 | 0.19 |
| As | 1 | 2.657 | 12.136 | 40.237 | 78.292 | 88 | 0.74 | 0.19 |
| Te | 1 | 2.773 | 9.158 | 39.629 | 77.984 | 87 | 0.26 | 0.06 |
| Te | 1 | 2.628 | 8.923 | 39.624 | 77.982 | 86 | 0.25 | 0.06 |
| Te | 1 | 2.844 | 8.370 | 39.469 | 77.903 | 70 | 0.21 | 0.05 |
| Te | 1 | 2.778 | 8.493 | 39.533 | 77.936 | 77 | 0.23 | 0.06 |
| Te | 1 | 2.853 | 9.092 | 39.589 | 77.963 | 83 | 0.24 | 0.06 |
| Te | 1 | 2.778 | 9.144 | 39.670 | 78.005 | 91 | 0.27 | 0.07 |
| Te | 1 | 2.657 | 9.136 | 39.630 | 77.985 | 87 | 0.26 | 0.06 |
| Te | 1 | 2.739 | 8.709 | 39.575 | 77.957 | 81 | 0.24 | 0.06 |

### Limits

As a test, six supercells were drawn from the harmonic phonons' own distribution of displacements, with zero-point motion. This is the rms force that the harmonic constants miss in them, as a share of the whole, at the first of 100, 300 and 600 K where it passes 40%. A large share need not shift an element's mean frequency much.

| T (K) | All atoms of S15 | F | Mn | As | Te |
| --- | --- | --- | --- | --- | --- |
| 600 | 44% | 48% | 49% | 45% | 41% |

The motion is harmonic, so the peaks are symmetric. These values have no error bar of their own. The potential has no spins, so magnetic order, its heat capacity and its coupling to the lattice are left out. In S15 44% of the rms force at 600 K isn't harmonic, so its values at that temperature and above are rough. No separate long-range electric term is added to the phonons, so the splitting of longitudinal from transverse optical modes is missing at Γ and rough near it. A shell ends at the widest gap in its distances that begins within 1.35 times the shortest. For loose contacts a small change of structure can move that end far, so their counts and means can't be compared between polymorphs. The F–F contacts stop at 2.581 Å, and the next is at 4.118 Å. The Te–F contacts stop at 4.112 Å, and the next is at 4.290 Å.
